# Simulated properties of Ga3CoCl6, polymorph S8

The nominal charges in Ga3CoCl6 are Ga +1, Co +3 and Cl -1. A structure search gave the polymorphs and their orderings their names. “The learned potential” is the interatomic potential of that search. Our DFT code, like VASP, is a plane-wave DFT code. These logs supplement a report on the compound, whose other calculations supply the inputs that aren't derived here.

S8, an ordered state, as relaxed in r²SCAN+rVV10 with no U, in fractional coordinates:
P1; a 10.106, b 10.669, c 10.841, α 63.3, β 82.8, γ 67.4
Ga 0.660 0.098 0.932
Ga 0.366 0.091 0.390
Ga 0.352 0.653 0.421
Ga 0.735 0.986 0.560
Ga 0.502 0.907 0.218
Ga 0.821 0.209 0.642
Ga 0.597 0.877 0.850
Ga 0.149 0.898 0.525
Ga 0.056 0.265 0.131
Ga 0.489 0.768 0.576
Ga 0.500 0.253 0.617
Ga 0.925 0.878 0.844
Co 0.340 0.887 0.388
Co 0.703 0.051 0.740
Co 0.197 0.694 0.074
Co 0.606 0.479 0.946
Cl 0.057 0.358 0.912
Cl 0.092 0.943 0.923
Cl 0.994 0.656 0.047
Cl 0.173 0.013 0.204
Cl 0.414 0.512 0.075
Cl 0.722 0.757 0.577
Cl 0.538 0.521 0.737
Cl 0.176 0.650 0.299
Cl 0.859 0.319 0.232
Cl 0.737 0.879 0.167
Cl 0.205 0.321 0.219
Cl 0.544 0.449 0.404
Cl 0.753 0.229 0.002
Cl 0.855 0.411 0.594
Cl 0.115 0.733 0.745
Cl 0.463 0.828 0.054
Cl 0.412 0.854 0.753
Cl 0.304 0.457 0.633
Cl 0.052 0.117 0.555
Cl 0.438 0.169 0.019
Cl 0.934 0.928 0.431
Cl 0.734 0.618 0.929
Cl 0.317 0.220 0.529
Cl 0.589 0.130 0.344
Ga has 2 to 4 Cl at 2.13–2.53 Å; Co has 0 to 4 Cl at 2.25–2.32 Å; Ga–Co contacts of 2.24–2.31 Å.
By those neighbours, the Ga polyhedra share corners and edges with one another and form isolated groups; the Co polyhedra share corners with one another and form isolated groups. All the bonds between cations and anions together form isolated groups and a three-dimensional network.

A calculation below may use another cell or other axes, or relax the structure again.

## Magnetism of Ga3CoCl6, polymorph S8

These runs look for the magnetic ground state. They fix a Hubbard U, try several fillings of the open shells, and go on to compare spin orders where there are any to compare.

Starting structure, polymorph S8 (state F3-1), as r²SCAN+rVV10 relaxed it
atoms  volume (Å³ an atom)
40     25.431

Our DFT code, linear response in r²SCAN+U, polymorph S8, in a first state, with U in = Co 4.0 eV, cell repeated 1×1×1
Crystal: 40 atoms, lattice volume = 1017.239 Å³
Co (atom 24 and its equivalents): n₀ = 8.0634, χ₀ = -0.4619 eV⁻¹, χ = -0.1033 eV⁻¹, U = 7.511 eV
Co (atom 25 and its equivalents): n₀ = 8.1738, χ₀ = -0.5124 eV⁻¹, χ = -0.0969 eV⁻¹, U = 8.369 eV
Co (atom 26 and its equivalents): n₀ = 7.2334, χ₀ = -0.0803 eV⁻¹, χ = -0.0599 eV⁻¹, U = 4.244 eV
Co (atom 27 and its equivalents): n₀ = 7.2556, χ₀ = -0.0870 eV⁻¹, χ = -0.0632 eV⁻¹, U = 4.330 eV

Our DFT code, linear response in r²SCAN+U, polymorph S8, in the lowest state of an earlier search, with U in = Co 6.11 eV, cell repeated 1×1×1
Crystal: 40 atoms, lattice volume = 1017.239 Å³
Co (atom 24 and its equivalents): n₀ = 7.9959, χ₀ = -0.3059 eV⁻¹, χ = -0.0962 eV⁻¹, U = 7.121 eV
Co (atom 25 and its equivalents): n₀ = 8.0923, χ₀ = -0.3792 eV⁻¹, χ = -0.1039 eV⁻¹, U = 6.985 eV
Co (atom 26 and its equivalents): n₀ = 7.1853, χ₀ = -0.0578 eV⁻¹, χ = -0.0468 eV⁻¹, U = 4.078 eV
Co (atom 27 and its equivalents): n₀ = 7.2040, χ₀ = -0.0628 eV⁻¹, χ = -0.0496 eV⁻¹, U = 4.210 eV

Our DFT code, linear response in r²SCAN+U, polymorph S8, in the lowest state of the search below, with U in = Co 5.6 eV, cell repeated 1×1×1
Crystal: 40 atoms, lattice volume = 1017.239 Å³
Co (atom 24 and its equivalents): n₀ = 8.0186, χ₀ = -0.3423 eV⁻¹, χ = -0.0988 eV⁻¹, U = 7.202 eV
Co (atom 25 and its equivalents): n₀ = 8.1334, χ₀ = -0.4328 eV⁻¹, χ = -0.1041 eV⁻¹, U = 7.292 eV
Co (atom 26 and its equivalents): n₀ = 7.1960, χ₀ = -0.0625 eV⁻¹, χ = -0.0497 eV⁻¹, U = 4.118 eV
Co (atom 27 and its equivalents): n₀ = 7.2155, χ₀ = -0.0678 eV⁻¹, χ = -0.0527 eV⁻¹, U = 4.239 eV

U by element, polymorph S8. The U used comes from the state before the last search, as the mean over that element's sites, and the last column is how far it moves when recalculated in that search's lowest state
element  U used (eV)  from             change (eV)
Co       5.6          linear response  0.11

Occupation-matrix control in r²SCAN+U, polymorph S8, Co with 6 electrons on two of the cell's four Co ions, over which the whole cell's energy is shared, while the others start as they last ended: 9 of 9 starts converged (the shell has 5 high-spin fillings), and the lowest 9 are listed
start                         above lowest (eV an ion)  gap (eV)  moments (μB)
↑ xz yz x2-y2 xy, ↓ yz xy     0.0000                    1.98      Co |m| 0.73 to 2.70
↑ xz yz x2-y2, ↓ xz yz x2-y2  0.0111                    1.97      Co |m| 0.04 to 2.70
↑ xz yz xy, ↓ xz yz xy        0.0682                    2.87      Co |m| 0.01 to 2.70
↑ z2 xz yz x2-y2 xy, ↓ xz     0.2348                    0.62      Co |m| 0.76 to 2.70
↑ z2 xz yz x2-y2 xy, ↓ xy     0.2349                    0.62      Co |m| 0.77 to 2.70
↑ z2 xz yz x2-y2 xy, ↓ z2     0.2349                    0.62      Co |m| 0.73 to 2.70
↑ z2 xz yz x2-y2 xy, ↓ x2-y2  0.3066                    0.75      Co |m| 0.76 to 2.70
↑ z2 xz yz x2-y2 xy, ↓ yz     0.3069                    0.75      Co |m| 0.76 to 2.70
↑ xz yz x2-y2 xy, ↓ xz yz     0.3070                    0.75      Co |m| 0.74 to 2.70

Occupation-matrix control in r²SCAN+U, polymorph S8, Co with 7 electrons on two of the cell's four Co ions, over which the whole cell's energy is shared, while the others start as they last ended: 12 of 12 starts converged (the shell has 10 high-spin fillings), and the lowest 10 are listed
start                            above lowest (eV an ion)  gap (eV)  moments (μB)
↑ z2 xz yz x2-y2 xy, ↓ xz yz     0.0000                    1.98      Co |m| 0.74 to 2.70
↑ z2 xz yz x2-y2 xy, ↓ x2-y2 xy  0.0000                    1.98      Co |m| 0.74 to 2.70
↑ z2 xz yz x2-y2 xy, ↓ z2 yz     0.0000                    1.98      Co |m| 0.74 to 2.70
↑ z2 xz yz x2-y2 xy, ↓ z2 xy     0.2900                    2.01      Co |m| 0.73 to 2.72
↑ z2 xz yz x2-y2 xy, ↓ xz x2-y2  0.4501                    1.98      Co |m| 0.73 to 2.73
↑ z2 xz yz x2-y2 xy, ↓ z2 xz     0.4505                    1.98      Co |m| 0.73 to 2.73
↑ z2 xz yz x2-y2 xy, ↓ z2 x2-y2  0.4719                    2.00      Co |m| 0.72 to 2.76
↑ z2 xz yz x2-y2 xy, ↓ yz x2-y2  0.4843                    2.00      Co |m| 0.71 to 2.73
↑ z2 xz yz x2-y2 xy, ↓ xz xy     0.5923                    1.98      Co |m| 0.73 to 2.69
↑ z2 xz yz x2-y2 xy, ↓ yz xy     0.5926                    2.02      Co |m| 0.72 to 2.69

Our DFT code, U-ramping in r²SCAN+U, polymorph S8 (some columns)
ramp step   1: up U = 0.0000 eV  F+E_penalty+E_count = -92055.58962045 eV  (n_scf = 44, accepted)
ramp step   2: up U = 0.2500 eV  F+E_penalty+E_count = -92055.13181456 eV  (n_scf = 22, accepted)
ramp step   3: up U = 0.5000 eV  F+E_penalty+E_count = -92054.67836017 eV  (n_scf = 24, accepted)
ramp step   4: up U = 1.0000 eV  F+E_penalty+E_count = -92053.78397746 eV  (n_scf = 29, accepted)
ramp step   5: up U = 1.5000 eV  F+E_penalty+E_count = -92052.90561076 eV  (n_scf = 31, accepted)
ramp step   6: up U = 2.2500 eV  F+E_penalty+E_count = -92051.61671241 eV  (n_scf = 36, accepted)
ramp step   7: up U = 3.0000 eV  F+E_penalty+E_count = -92050.36073982 eV  (n_scf = 45, accepted)
ramp step   8: up U = 3.7500 eV  F+E_penalty+E_count = -92049.13635432 eV  (n_scf = 54, accepted)
ramp step   9: up U = 4.5000 eV  F+E_penalty+E_count = -92047.94265625 eV  (n_scf = 63, accepted)
ramp step  10: up U = 5.2500 eV  F+E_penalty+E_count = — eV  (n_scf = 90, rejected: unconverged)
ramp step  11: up U = 4.8750 eV  F+E_penalty+E_count = -92047.35751219 eV  (n_scf = 62, accepted)
ramp step  12: up U = 5.2500 eV  F+E_penalty+E_count = — eV  (n_scf = 90, rejected: unconverged)
ramp step  13: up U = 5.0625 eV  F+E_penalty+E_count = -92047.06899655 eV  (n_scf = 42, accepted)
ramp step  14: up U = 5.2500 eV  F+E_penalty+E_count = -92046.78477836 eV  (n_scf = 38, accepted)
(the later steps, up to the full U, are left out; the next table has where the ramp ended)

The routes to the ground state at that U, polymorph S8. Each is named for its start, which the run is free to leave. The fillings tried have the nominal charge's count of electrons, or one within an electron of it. Where none of them beat the state that the search began with, an element's lowest filling is that state's
route                          E (eV)        gap (eV)  moments (μB)
lowest of all                  -92046.3811   1.977     Co +0.98,+0.74,+2.70,+2.64
each element's lowest filling  -92046.38102  1.977     Co +0.98,+0.72,+2.70,+2.64
Our code's search              -92046.25447  1.989     Co +0.98,+0.73,+2.70,+2.64
U-ramping                      -92046.26729  2.551     Co +0.01,+0.74,+2.70,+2.64

Unlike fillings after relaxation of the cell and atoms in r²SCAN+U+D4, polymorph S8. The spin orders are calculated on filling 2
state      atoms  volume (Å³ an atom)  space group  E (eV)        gap (eV)  moments (μB)
filling 1  40     26.903               P1           -92050.37054  1.189     Co +1.38,+1.35,+2.72,+2.68 Ga |m| 0.00 to 0.12
filling 2  40     27.075               P1           -92050.67007  1.457     Co +1.91,+1.32,+2.73,+2.67
filling 3  40     26.738               P1           -92048.24155  1.178     Co +1.38,+1.35,+0.94,+0.92 Ga |m| 0.00 to 0.13

The same in HSE06+D4, polymorph S8
state      E (eV)        gap (eV)  moments (μB)
filling 2  -91867.97743  2.297     Co +1.89,+0.05,+2.67,+2.60
filling 1  -91868.4984   3.057     Co -0.03,+0.06,+2.66,+2.61
filling 3  -91866.4192   2.326     Co -0.04,+0.02,+0.93,+0.91

The primitive cell to which the supercells and wavevectors below refer, and its spins, polymorph S8
a =  10.5422   0.0798  -0.0027  (Å; length 10.542)
b =  -4.2057  10.0798   0.1148  (Å; length 10.923)
c =  -2.5684  -4.5563  10.1095  (Å; length 11.382)
element  fractional position   moment (μB)
Co       0.8347 0.5910 0.2451  +1.91
Co       0.1415 0.3734 0.7604  +1.32
Co       0.3780 0.0602 0.1202  +2.73
Co       0.2245 0.9396 0.3494  +2.67

Collinear spin orders in r²SCAN+U, polymorph S8: the lowest 14 of 21, each against parallel spins in its own supercell (rows of the matrix on the primitive cell)
supercell    spins     above parallel (meV a primitive cell)  gap (eV)
100/010/002  ududdudu  -3.604                                 1.45
101/010/002  ududdudu  -3.031                                 1.49
101/010/002  uududdud  -2.216                                 1.45
100/011/002  uuuddddu  0.122                                  1.51
100/011/002  udduduud  0.995                                  1.51
100/010/001  uddd      1.772                                  1.44
100/010/001  uuud      2.932                                  1.46
100/011/002  uduududd  3.444                                  1.50
100/011/002  udddduuu  3.911                                  1.51
100/011/002  uuuudddd  4.475                                  1.50
100/011/002  uudddduu  4.873                                  1.49
100/010/001  uddu      6.077                                  1.43
100/010/001  uudu      7.242                                  1.45
100/010/001  udud      7.302                                  1.44

The order that is called the lowest from here on, polymorph S8
ududdudu in 100/010/002

Heisenberg fit, E = −Σ J s·s′ over pairs of unit spins within 7.0 Å, polymorph S8: 21 orders, rms energy 9.433 meV, rms miss of an order that is left out 1.597 meV
pair   distance (Å)  pairs a cell  J (meV)  error (meV)
Co–Co  3.65–3.65     1             -1.853   0.275
Co–Co  4.03–4.03     1             -0.171   0.300
Co–Co  5.48–5.48     1             0.547    0.305
Co–Co  6.16–6.16     1             3.702    0.306
Co–Co  6.61–6.61     1             4.344    0.319
Co–Co  6.64–6.64     1             0.669    0.319
Co–Co  6.83–6.83     1             -0.030   0.289

Our DFT code, HSE06, polymorph S8, the lowest order, run in supercell 100/010/002
Crystal: 80 atoms, lattice volume = 2166.038 Å³
Magnetization: 0.0000 μB (392.0000 up, 392.0000 down)
Absolute magnetization: 16.8461 μB (∫|ρ↑−ρ↓|, with the PAW one-centre terms)
E sigma→0 (E₀):  -183719.390323 eV

Our DFT code, HSE06, polymorph S8, a rival (uuuu in 100/010/001), run in supercell 100/010/002
Crystal: 80 atoms, lattice volume = 2166.038 Å³
Magnetization: 16.0000 μB (400.0000 up, 384.0000 down)
Absolute magnetization: 17.1726 μB (∫|ρ↑−ρ↓|, with the PAW one-centre terms)
E sigma→0 (E₀):  -183719.369080 eV

That rival above the lowest order, polymorph S8. It is the closest among the orders that fit one supercell with the lowest, kept their moments before the hybrid and differ from it in the fitted pairs' alignments. The hybrid's difference is rounded to a hundredth of a meV
functional  meV a primitive cell
r²SCAN+U    3.604
HSE06       10.620
other orders that lie below that rival in r²SCAN+U and weren't run in HSE06: 2, the nearest within 0.574 meV of the lowest
in the hybrid's run of the lowest order and of the rival, some moments turned over or changed size, so its difference can't be relied on to rank these two orders

Classical Monte Carlo on the fitted couplings, without anisotropy, polymorph S8. The order parameter m is the root of the spins' share in their strongest wavevector, and the other columns are the largest cell's. χ is from the net moment's mean square with nothing subtracted, so in a cell with a net moment it grows with the cell
T (K)  m, 576 spins  m, 1536 spins  m, 4000 spins  C (k_B a spin)  χ (μB/T a spin)  net moment / saturation  wavevector
1.58   0.877         0.880          0.880          1.06            0.115            0.006                    0 0 0.5
2      0.834         0.837          0.847          1.11            0.122            0.007                    0 0 0.5
2.59   0.800         0.764          0.788          0.91            0.111            0.007                    0 0 0.5
3.43   0.690         0.725          0.735          0.98            0.111            0.009                    0 0 0.5
4.55   0.577         0.638          0.640          1.03            0.117            0.010                    0 0 0.5
5.63   0.509         0.499          0.501          1.10            0.103            0.011                    0 0 0.5
7.47   0.411         0.330          0.266          1.09            0.109            0.013                    0 0 0.5
9.92   0.291         0.200          0.132          0.84            0.0903           0.013                    0.1 0 0.5
12.3   0.225         0.152          0.102          0.75            0.0971           0.015                    0.3 0 0.5

Peaks in that Monte Carlo, polymorph S8
spins  peak of m's variance (K)  maximum of smoothed C (K)  its height (k_B a spin)
576    3.7                       3.43                       1.17
1536   5.57                      3.2                        1.15
4000   5.24                      1.11                       1.12
peak of m's variance for 8 sets of couplings drawn from the fit's errors, each cooled through half as many temperatures, 576 spins (K): 7.75, 5.54, 3.4, 9.26, 5.46, 6.4, 7.95, 5.31
their standard deviation (K): 1.86
m at the lowest temperature (0.674 K), from the smallest cell to the largest: 0.948, 0.948, 0.948
the largest cell's strongest wavevector at the 31 temperatures below the peak: 0 0 0.5 at 31
its highest m there: 0.948

The lowest order after its own relaxation in r²SCAN+U+D4, polymorph S8. A supercell has its own k-mesh, so this energy doesn't compare with the primitive cell's
state         atoms  volume (Å³ an atom)  space group  E (eV)         gap (eV)  moments (μB)
lowest order  80     27.075               P1           -184101.34828  1.453     Co +1.91,-1.32,+2.73,-2.67,-1.91,+1.32,-2.73,+2.67



Our DFT code, the lowest of the runs with spin–orbit coupling, polymorph S8. Fully relativistic potentials give this energy a zero of its own.
r²SCAN+U gives a shell that isn't half full too little orbital moment, in an f shell by several times, so its orbital and total moments here are unreliable
Magnetization: |M| = 0.0000 μB,  M = (-0.0000, -0.0000, +0.0000) μB
E sigma→0 (E₀):  -184006.990467 eV
--- Hubbard shell moments (per corrected site; Tr N in electrons; μ in μ_B) ---
  shell 0 (Co): Tr N=7.6493  μ_S=(+1.4115, -0.0000, +1.4119)  μ_L=(+0.0721, -0.0064, +0.0750)  μ=(+1.4836, -0.0064, +1.4869)
  shell 1 (Co): Tr N=7.9280  μ_S=(-0.9572, -0.0000, -0.9573)  μ_L=(-0.0433, +0.0013, -0.0436)  μ=(-1.0005, +0.0013, -1.0009)
  shell 2 (Co): Tr N=7.1794  μ_S=(+1.9778, -0.0000, +1.9779)  μ_L=(+0.0695, -0.0025, +0.0750)  μ=(+2.0473, -0.0025, +2.0529)
  shell 3 (Co): Tr N=7.1981  μ_S=(-1.9604, +0.0000, -1.9604)  μ_L=(-0.0740, -0.0015, -0.0715)  μ=(-2.0344, -0.0015, -2.0318)
  shell 4 (Co): Tr N=7.6493  μ_S=(-1.4115, +0.0000, -1.4119)  μ_L=(-0.0721, +0.0064, -0.0750)  μ=(-1.4836, +0.0064, -1.4869)
  (the other shells' lines are left out)

Our DFT code, high-frequency dielectric response in HSE06, polymorph S8
The run left the spins that it started with, so it sets no share of exact exchange, and the final method is HSE06+D4.

Our DFT code, HSE06+D4, polymorph S8: the lowest order once more, with slower mixing and whole bands filled, since none of the final hybrid runs ended in it. It is on the structure that r²SCAN+U+D4 relaxed, at 500 eV and on a 2×1×1 k-mesh
Crystal: 80 atoms, lattice volume = 2166.039 Å³
Magnetization: 0.0000 μB (392.0000 up, 392.0000 down)
Absolute magnetization: 16.8465 μB (∫|ρ↑−ρ↓|, with the PAW one-centre terms)
E sigma→0 (E₀):  -183735.846885 eV
gap on that mesh (eV): 2.322
element  moment in r²SCAN+U (μB)  in HSE06 (μB)
Co       +1.91                    +1.88
Co       -1.32                    -0.04
Co       +2.73                    +2.66
Co       -2.67                    -2.60
Co       -1.91                    -1.88
Co       +1.32                    +0.04
Co       -2.73                    -2.66
Co       +2.67                    +2.60
runs in which some moments turned over or changed size, to under a third, and which so ended in another state than they started in: this one

### Limits

An order is the lowest only among the collinear ones that were tried, and on the one state of the open shells that they started from. Any temperature is for classical spins with fitted couplings. For an open f shell that isn't half filled, those leave out the shell's large anisotropy, and the temperature is no prediction.

## Charges and bonding of Ga3CoCl6 in polymorph S8

Values are for ordering S8 (P1) alone. It stands for 100% of this polymorph's weight at 300 K, which includes any orderings that have no DFT of their own.

Bader's analysis divides space at the surfaces across which the electron density has no gradient, so that each nucleus has a basin. The basins were found in the density of all electrons, rebuilt from the projector-augmented waves, with the weights of Yu and Trinkle in critic2. The smooth valence density was then added up in them, since a grid can't resolve the cusps at the nuclei.

The cell has 40 atoms, and these vectors in Å, which fix the axes x, y and z and all fractional coordinates: a₁ = (10.1064, 0.0000, 0.0000); a₂ = (4.1066, 9.8466, 0.0000); a₃ = (1.3535, 4.7045, 9.6730). The density is that of r²SCAN+rVV10 in VASP at 600 eV, on a 2×2×2 mesh of k-points, and is tabulated on a grid of 180×180×192 points. A Hubbard U − J of 2.4 eV on the d shell of Co is added, as calculated in VASP for this composition, chosen within the range tried to match HSE06's moment, and the structure is kept as it was relaxed, without a U and with the relaxation's own spins. The spins are parallel, as in the relaxation, which need not be the lowest order.

```
       N       E                     dE             d eps       ncg     rms          rms(c)
DAV:   1    -0.361164419277E+03   -0.36116E+03   -0.75400E-02 13260   0.372E-01    0.297E+00
DAV:   2    -0.361164464413E+03   -0.45135E-04   -0.30114E-03 10740   0.270E-01    0.285E+00
DAV:   3    -0.361159165383E+03    0.52990E-02   -0.24914E-03 12690   0.130E+00    0.305E-01
DAV:   4    -0.361159581364E+03   -0.41598E-03   -0.68184E-04  9510   0.398E-01    0.252E-01
DAV:   5    -0.361159538191E+03    0.43174E-04   -0.16793E-04  6990   0.974E-02
   1 F= -.36115954E+03 E0= -.36115954E+03  d E =-.298303E-20  mag=     6.0000
```

This is critic2's table, with the atoms in order of atomic number. Volumes are in bohr³, each of 0.14818 Å³. The last column has the valence electrons in each basin, and the columns cp, ncp and mult, which label the sites, aren't used. Nor are Pop and Lap, the sums of the whole density and its Laplacian, which the cusps spoil.

```
* Integrated atomic properties
# Integrable properties 1 to 4
# Id   cp   ncp   Name  Z   mult     Volume            Pop             Lap          electrons
  1    1    1      Cl   17  --   2.52241688E+02  1.74269016E+01  7.05260275E-01  7.54385417E+00
  2    2    2      Cl   17  --   2.18171427E+02  1.74633803E+01 -2.72956591E-01  7.60653417E+00
  3    3    3      Cl   17  --   1.91083662E+02  1.91662394E+01 -2.34692439E+00  7.58195592E+00
  4    4    4      Cl   17  --   1.76699372E+02  1.74323806E+01 -5.04309418E-01  7.56078383E+00
  5    5    5      Cl   17  --   2.00643032E+02  1.73577494E+01 -1.97051197E+00  7.63000574E+00
  6    6    6      Cl   17  --   2.03962311E+02  1.79923234E+01  9.74333647E+00  7.58796783E+00
  7    7    7      Cl   17  --   1.79555205E+02  1.75106088E+01 -1.01859444E+00  7.60733710E+00
  8    8    8      Cl   17  --   2.26031539E+02  1.74931450E+01  2.62594772E+00  7.59655638E+00
  9    9    9      Cl   17  --   2.25944821E+02  1.73326864E+01 -6.88732668E-01  7.56634899E+00
  10   10   10     Cl   17  --   2.29874825E+02  1.75925411E+01  3.22844072E-01  7.58827347E+00
  11   11   11     Cl   17  --   1.84261682E+02  1.83195929E+01 -2.71818992E+00  7.56584991E+00
  12   12   12     Cl   17  --   2.08960612E+02  1.74578251E+01  4.77655525E-01  7.61079551E+00
  13   13   13     Cl   17  --   2.02683797E+02  1.73335405E+01 -1.01156625E+00  7.60576310E+00
  14   14   14     Cl   17  --   2.76650753E+02  1.86549981E+01  5.32593488E+00  7.54720011E+00
  15   15   15     Cl   17  --   2.03400408E+02  1.78663868E+01  1.07816224E+00  7.59468488E+00
  16   16   16     Cl   17  --   1.99877432E+02  1.73865019E+01  4.72809691E-01  7.62315340E+00
  17   17   17     Cl   17  --   1.80188482E+02  1.74831446E+01  7.45970835E-04  7.62632673E+00
  18   18   18     Cl   17  --   2.12537386E+02  1.74240492E+01 -1.71547947E+00  7.57952929E+00
  19   19   19     Cl   17  --   1.83505293E+02  1.74041163E+01 -3.50980327E-01  7.61491401E+00
  20   20   20     Cl   17  --   2.02094747E+02  1.75754529E+01  1.29588485E+00  7.60623958E+00
  21   21   21     Cl   17  --   1.99457299E+02  1.80497986E+01  9.24101124E-02  7.57794053E+00
  22   22   22     Cl   17  --   1.83930282E+02  1.74399355E+01  7.94119362E-01  7.59924494E+00
  23   23   23     Cl   17  --   2.02669108E+02  1.74258733E+01 -2.67240939E+00  7.58535299E+00
  24   24   24     Cl   17  --   1.87305658E+02  1.75982132E+01 -2.51328568E+00  7.60328492E+00
  25   25   25     Co   27  --   9.27463871E+01  2.66682276E+01  1.21686533E+01  1.71933570E+01
  26   26   26     Co   27  --   1.01171636E+02  2.68676324E+01  3.27704894E-01  1.75005344E+01
  27   27   27     Co   27  --   8.26968517E+01  2.52236114E+01  3.90980158E+00  1.57436722E+01
  28   28   28     Co   27  --   8.21117324E+01  2.62393254E+01  1.61103613E+00  1.57427061E+01
  29   29   29     Ga   31  --   1.01964663E+02  2.92114509E+01 -6.54077308E-02  1.20129442E+01
  30   30   30     Ga   31  --   9.57984097E+01  3.00400691E+01 -5.65168821E+00  1.20230926E+01
  31   31   31     Ga   31  --   1.04204293E+02  2.92016439E+01 -2.70019313E+00  1.20257225E+01
  32   32   32     Ga   31  --   1.05862834E+02  2.91083174E+01 -7.14695658E+00  1.20466054E+01
  33   33   33     Ga   31  --   1.11026836E+02  2.91170394E+01  3.57337085E-01  1.20422963E+01
  34   34   34     Ga   31  --   1.12881254E+02  2.93043267E+01 -2.08554832E+00  1.20605230E+01
  35   35   35     Ga   31  --   1.04584418E+02  2.98378723E+01 -2.09949986E-01  1.20240676E+01
  36   36   36     Ga   31  --   9.51177450E+01  2.92376630E+01 -1.01398061E-01  1.19822378E+01
  37   37   37     Ga   31  --   7.30897575E+01  2.97039461E+01 -1.76068088E+00  1.13862105E+01
  38   38   38     Ga   31  --   9.51075718E+01  2.94512714E+01 -3.66003133E+00  1.19757063E+01
  39   39   39     Ga   31  --   1.07081871E+02  2.93193105E+01 -3.10451240E-01  1.20170476E+01
  40   40   40     Ga   31  --   9.87609565E+01  2.96369216E+01  1.66601802E-01  1.20133804E+01
------------------------------------------------------------------------------------------------
  Sum                            6.49593804E+03  8.82356014E+02  4.66263139E-12  3.92000001E+02
```

critic2 took 12.4 s, reading the grids included, with 16 threads (AMD EPYC).

The basins hold 392.000 of the cell's 392 valence electrons, and fill 962.60 of its 962.60 Å³. An atom's charge is the valence count that the calculation gives it, less the electrons N in its basin. Its radius is that of a sphere of the basin's volume.

The moments are sums of VASP's spin density in soft-edged spheres round the atoms, as large as can be without overlapping (radii Co 1.02 Å). They miss the spin between the spheres, so they can lie below VASP's projected moments.

| Site | Atoms | Fractional position | Valence | N | Charge (e) | Volume (Å³) | Radius (Å) | Moment in a sphere (μB) |
| --- | --- | --- | --- | --- | --- | --- | --- | --- |
| Ga1 | 1 | 0.660 0.098 0.932 | 13 | 12.013 | +0.987 | 15.11 | 1.53 | 0.00 |
| Ga2 | 1 | 0.366 0.091 0.390 | 13 | 12.023 | +0.977 | 14.20 | 1.50 | 0.00 |
| Ga3 | 1 | 0.352 0.653 0.421 | 13 | 12.026 | +0.974 | 15.44 | 1.54 | 0.00 |
| Ga4 | 1 | 0.735 0.986 0.560 | 13 | 12.047 | +0.953 | 15.69 | 1.55 | 0.00 |
| Ga5 | 1 | 0.502 0.907 0.218 | 13 | 12.042 | +0.958 | 16.45 | 1.58 | 0.00 |
| Ga6 | 1 | 0.821 0.209 0.642 | 13 | 12.060 | +0.940 | 16.73 | 1.59 | 0.00 |
| Ga7 | 1 | 0.597 0.877 0.850 | 13 | 12.024 | +0.976 | 15.50 | 1.55 | 0.00 |
| Ga8 | 1 | 0.149 0.898 0.525 | 13 | 11.982 | +1.018 | 14.10 | 1.50 | 0.00 |
| Ga9 | 1 | 0.056 0.265 0.131 | 13 | 11.386 | +1.614 | 10.83 | 1.37 | 0.00 |
| Ga10 | 1 | 0.489 0.768 0.576 | 13 | 11.976 | +1.024 | 14.09 | 1.50 | 0.00 |
| Ga11 | 1 | 0.500 0.253 0.617 | 13 | 12.017 | +0.983 | 15.87 | 1.56 | 0.00 |
| Ga12 | 1 | 0.925 0.878 0.844 | 13 | 12.013 | +0.987 | 14.63 | 1.52 | 0.00 |
| Co1 | 1 | 0.340 0.887 0.388 | 17 | 17.193 | -0.193 | 13.74 | 1.49 | +0.02 |
| Co2 | 1 | 0.703 0.051 0.740 | 17 | 17.500 | -0.500 | 14.99 | 1.53 | +0.01 |
| Co3 | 1 | 0.197 0.694 0.074 | 17 | 15.744 | +1.256 | 12.25 | 1.43 | +2.61 |
| Co4 | 1 | 0.606 0.479 0.946 | 17 | 15.743 | +1.257 | 12.17 | 1.43 | +2.61 |
| Cl1 | 1 | 0.057 0.358 0.912 | 7 | 7.544 | -0.544 | 37.38 | 2.07 | 0.00 |
| Cl2 | 1 | 0.092 0.943 0.923 | 7 | 7.606 | -0.606 | 32.33 | 1.98 | +0.04 |
| Cl3 | 1 | 0.994 0.656 0.047 | 7 | 7.582 | -0.582 | 28.32 | 1.89 | +0.04 |
| Cl4 | 1 | 0.173 0.013 0.204 | 7 | 7.561 | -0.561 | 26.18 | 1.84 | 0.00 |
| Cl5 | 1 | 0.414 0.512 0.075 | 7 | 7.630 | -0.630 | 29.73 | 1.92 | +0.07 |
| Cl6 | 1 | 0.722 0.757 0.577 | 7 | 7.588 | -0.588 | 30.22 | 1.93 | 0.00 |
| Cl7 | 1 | 0.538 0.521 0.737 | 7 | 7.607 | -0.607 | 26.61 | 1.85 | +0.04 |
| Cl8 | 1 | 0.176 0.650 0.299 | 7 | 7.597 | -0.597 | 33.49 | 2.00 | +0.04 |
| Cl9 | 1 | 0.859 0.319 0.232 | 7 | 7.566 | -0.566 | 33.48 | 2.00 | 0.00 |
| Cl10 | 1 | 0.737 0.879 0.167 | 7 | 7.588 | -0.588 | 34.06 | 2.01 | 0.00 |
| Cl11 | 1 | 0.205 0.321 0.219 | 7 | 7.566 | -0.566 | 27.30 | 1.87 | 0.00 |
| Cl12 | 1 | 0.544 0.449 0.404 | 7 | 7.611 | -0.611 | 30.96 | 1.95 | 0.00 |
| Cl13 | 1 | 0.753 0.229 0.002 | 7 | 7.606 | -0.606 | 30.03 | 1.93 | +0.03 |
| Cl14 | 1 | 0.855 0.411 0.594 | 7 | 7.547 | -0.547 | 41.00 | 2.14 | 0.00 |
| Cl15 | 1 | 0.115 0.733 0.745 | 7 | 7.595 | -0.595 | 30.14 | 1.93 | 0.00 |
| Cl16 | 1 | 0.463 0.828 0.054 | 7 | 7.623 | -0.623 | 29.62 | 1.92 | 0.00 |
| Cl17 | 1 | 0.412 0.854 0.753 | 7 | 7.626 | -0.626 | 26.70 | 1.85 | 0.00 |
| Cl18 | 1 | 0.304 0.457 0.633 | 7 | 7.580 | -0.580 | 31.49 | 1.96 | 0.00 |
| Cl19 | 1 | 0.052 0.117 0.555 | 7 | 7.615 | -0.615 | 27.19 | 1.87 | 0.00 |
| Cl20 | 1 | 0.438 0.169 0.019 | 7 | 7.606 | -0.606 | 29.95 | 1.93 | 0.00 |
| Cl21 | 1 | 0.934 0.928 0.431 | 7 | 7.578 | -0.578 | 29.56 | 1.92 | 0.00 |
| Cl22 | 1 | 0.734 0.618 0.929 | 7 | 7.599 | -0.599 | 27.26 | 1.87 | +0.03 |
| Cl23 | 1 | 0.317 0.220 0.529 | 7 | 7.585 | -0.585 | 30.03 | 1.93 | 0.00 |
| Cl24 | 1 | 0.589 0.130 0.344 | 7 | 7.603 | -0.603 | 27.76 | 1.88 | 0.00 |

For an error bar the charges were found again in r²SCAN+U with lighter settings: 500 eV, a 1×1×1 mesh, a grid of 144×150×150 points and no rVV10.

```
* Integrated atomic properties
# Integrable properties 1 to 4
# Id   cp   ncp   Name  Z   mult     Volume            Pop             Lap          electrons
  1    1    1      Cl   17  --   2.52188358E+02  1.75645162E+01  9.66076254E-01  7.54297436E+00
  2    2    2      Cl   17  --   2.18131620E+02  1.72677223E+01 -7.65481418E-01  7.60610076E+00
  3    3    3      Cl   17  --   1.91270114E+02  1.73840801E+01 -4.98030642E-01  7.58270096E+00
  4    4    4      Cl   17  --   1.76850597E+02  1.74195647E+01 -1.39071917E+00  7.56021011E+00
  5    5    5      Cl   17  --   2.00734722E+02  1.73818219E+01  3.20765924E+00  7.63098387E+00
  6    6    6      Cl   17  --   2.04127778E+02  1.73303981E+01 -1.65216477E+01  7.58946336E+00
  7    7    7      Cl   17  --   1.79521398E+02  1.70906347E+01 -2.08126730E+00  7.60574297E+00
  8    8    8      Cl   17  --   2.25877823E+02  1.72195065E+01 -2.78217238E+00  7.59661868E+00
  9    9    9      Cl   17  --   2.25811047E+02  1.72135797E+01  1.12339792E+00  7.56598428E+00
  10   10   10     Cl   17  --   2.29781764E+02  1.92120144E+01  1.93352571E+00  7.58791118E+00
  11   11   11     Cl   17  --   1.84303423E+02  1.75674262E+01  2.58327313E+00  7.56526236E+00
  12   12   12     Cl   17  --   2.08972325E+02  1.72501861E+01 -1.26765662E+00  7.61138075E+00
  13   13   13     Cl   17  --   2.02758987E+02  1.71482066E+01  1.53676482E+00  7.60655630E+00
  14   14   14     Cl   17  --   2.76976201E+02  1.84878667E+01 -2.07749448E+00  7.54632317E+00
  15   15   15     Cl   17  --   2.03343627E+02  1.72977674E+01 -1.15913015E+00  7.59401133E+00
  16   16   16     Cl   17  --   1.99837992E+02  1.79790143E+01 -7.56993427E-01  7.62561067E+00
  17   17   17     Cl   17  --   1.79985608E+02  1.76144628E+01  1.73371061E+00  7.62723265E+00
  18   18   18     Cl   17  --   2.12622776E+02  1.74965549E+01  1.17890383E+00  7.58430350E+00
  19   19   19     Cl   17  --   1.83458309E+02  1.72777504E+01 -1.20898174E+00  7.61568100E+00
  20   20   20     Cl   17  --   2.02106606E+02  1.77335889E+01  2.28794275E-01  7.60842358E+00
  21   21   21     Cl   17  --   1.99382604E+02  1.71967989E+01  1.17384054E+00  7.58022637E+00
  22   22   22     Cl   17  --   1.84050622E+02  1.73652111E+01 -1.84028616E+00  7.59871601E+00
  23   23   23     Cl   17  --   2.02830027E+02  1.74333956E+01  3.83360139E-01  7.58540521E+00
  24   24   24     Cl   17  --   1.87222432E+02  1.74604921E+01 -3.90483931E-01  7.60520780E+00
  25   25   25     Co   27  --   9.20561552E+01  3.34454936E+01 -5.66344666E+01  1.71746966E+01
  26   26   26     Co   27  --   1.00483316E+02  2.93454965E+01 -1.73550042E+01  1.74796495E+01
  27   27   27     Co   27  --   8.26129643E+01  2.48729706E+01 -5.31376138E-01  1.57435860E+01
  28   28   28     Co   27  --   8.20813118E+01  2.81679252E+01  4.44145123E+00  1.57424629E+01
  29   29   29     Ga   31  --   1.01876300E+02  2.91703422E+01  6.47136340E+00  1.20144283E+01
  30   30   30     Ga   31  --   9.61832709E+01  2.86890043E+01  3.70565204E+01  1.20298326E+01
  31   31   31     Ga   31  --   1.04883749E+02  3.00878082E+01  1.93429398E+01  1.20374742E+01
  32   32   32     Ga   31  --   1.05584507E+02  3.36093501E+01  2.43482915E+01  1.20435243E+01
  33   33   33     Ga   31  --   1.10699057E+02  2.90242767E+01 -1.52779893E+00  1.20379711E+01
  34   34   34     Ga   31  --   1.13229468E+02  2.87485639E+01  3.40404279E-02  1.20651742E+01
  35   35   35     Ga   31  --   1.04995300E+02  2.89194056E+01  1.08225325E+00  1.20303507E+01
  36   36   36     Ga   31  --   9.51186367E+01  2.87272297E+01 -1.22675400E-01  1.19846496E+01
  37   37   37     Ga   31  --   7.31815791E+01  2.82910084E+01 -1.91484388E-01  1.13901321E+01
  38   38   38     Ga   31  --   9.46896116E+01  2.85307775E+01 -3.30239031E-01  1.19667065E+01
  39   39   39     Ga   31  --   1.07180062E+02  2.90916029E+01  5.11307838E-01  1.20181720E+01
  40   40   40     Ga   31  --   9.89359902E+01  2.88722567E+01  9.59155097E-02  1.20181593E+01
------------------------------------------------------------------------------------------------
  Sum                            6.49593804E+03  8.87986073E+02  1.31246403E-12  3.92000001E+02
```

critic2 took 17.6 s, reading the grids included, with 16 threads (AMD EPYC).

Then they were found with those settings in the hybrid HSE06, with no U.

```
       N       E                     dE             d eps       ncg     rms          rms(c)
DAV:   1    -0.178410864738E+03   -0.17841E+03   -0.47599E+00  1600   0.231E+01    0.501E+00
DAV:   2    -0.178563297064E+03   -0.15243E+00   -0.14889E+00  1680   0.902E+00    0.623E+00
DAV:   3    -0.178571562504E+03   -0.82654E-02   -0.12230E-01  1712   0.401E+00    0.597E+00
DAV:   4    -0.178575107640E+03   -0.35451E-02   -0.19081E-02  1264   0.963E-01    0.489E+00
DAV:   5    -0.178577121739E+03   -0.20141E-02   -0.58921E-03   896   0.107E+00    0.390E+00
DAV:   6    -0.178578521329E+03   -0.13996E-02   -0.23025E-03   688   0.724E-01    0.299E+00
DAV:   7    -0.178579829290E+03   -0.13080E-02   -0.47798E-03   736   0.535E-01    0.232E+00
DAV:   8    -0.178580594064E+03   -0.76477E-03   -0.17062E-03   608   0.493E-01    0.184E+00
DAV:   9    -0.178581046615E+03   -0.45255E-03   -0.74586E-04   512   0.373E-01    0.140E+00
DAV:  10    -0.178581329117E+03   -0.28250E-03   -0.68769E-04   544   0.414E-01    0.106E+00
DAV:  11    -0.178581575134E+03   -0.24602E-03   -0.12079E-03   560   0.335E-01    0.856E-01
DAV:  12    -0.178581718147E+03   -0.14301E-03   -0.55705E-04   512   0.363E-01    0.655E-01
DAV:  13    -0.178581822372E+03   -0.10423E-03   -0.54558E-04   592   0.306E-01    0.513E-01
DAV:  14    -0.178581898367E+03   -0.75995E-04   -0.44192E-04   544   0.321E-01
   1 F= -.17858190E+03 E0= -.17858190E+03  d E =-.758466E-32  mag=     6.0000
```

```
* Integrated atomic properties
# Integrable properties 1 to 4
# Id   cp   ncp   Name  Z   mult     Volume            Pop             Lap          electrons
  1    1    1      Cl   17  --   2.52575008E+02  1.75721032E+01  1.15032087E+00  7.55038412E+00
  2    2    2      Cl   17  --   2.18348673E+02  1.72724113E+01 -7.92601173E-01  7.61077772E+00
  3    3    3      Cl   17  --   1.91196040E+02  1.73875848E+01 -4.71794450E-01  7.58605290E+00
  4    4    4      Cl   17  --   1.76972315E+02  1.74265056E+01 -1.28677922E+00  7.56677319E+00
  5    5    5      Cl   17  --   2.00474379E+02  1.73796758E+01  3.14136594E+00  7.62882186E+00
  6    6    6      Cl   17  --   2.04395200E+02  1.73411186E+01 -1.78093442E+01  7.60007441E+00
  7    7    7      Cl   17  --   1.79412947E+02  1.70934568E+01 -2.29824914E+00  7.60847159E+00
  8    8    8      Cl   17  --   2.25946223E+02  1.72230809E+01 -2.79293025E+00  7.60008008E+00
  9    9    9      Cl   17  --   2.26187903E+02  1.72213325E+01  1.12136852E+00  7.57357906E+00
  10   10   10     Cl   17  --   2.30420187E+02  1.92235643E+01  2.20053937E+00  7.59945883E+00
  11   11   11     Cl   17  --   1.84517285E+02  1.75767864E+01  2.65835391E+00  7.57439434E+00
  12   12   12     Cl   17  --   2.09459444E+02  1.72629004E+01 -1.32376743E+00  7.62407331E+00
  13   13   13     Cl   17  --   2.02821135E+02  1.71523280E+01  1.40897347E+00  7.61074345E+00
  14   14   14     Cl   17  --   2.77748208E+02  1.84991358E+01 -2.23496055E+00  7.55762691E+00
  15   15   15     Cl   17  --   2.03769974E+02  1.73086619E+01 -1.23377245E+00  7.60484488E+00
  16   16   16     Cl   17  --   2.00163005E+02  1.79898973E+01 -1.04309443E+00  7.63636901E+00
  17   17   17     Cl   17  --   1.80242387E+02  1.76249368E+01  1.66292776E+00  7.63752253E+00
  18   18   18     Cl   17  --   2.12926944E+02  1.75080133E+01  1.19925977E+00  7.59567475E+00
  19   19   19     Cl   17  --   1.83677370E+02  1.72893700E+01 -1.21510197E+00  7.62714111E+00
  20   20   20     Cl   17  --   2.02482223E+02  1.77444565E+01  1.60275309E-01  7.61922291E+00
  21   21   21     Cl   17  --   1.99590110E+02  1.72066281E+01  1.16841730E+00  7.58996725E+00
  22   22   22     Cl   17  --   1.83919642E+02  1.73682392E+01 -2.52957411E+00  7.60163547E+00
  23   23   23     Cl   17  --   2.03183793E+02  1.74446838E+01  4.39042385E-01  7.59651912E+00
  24   24   24     Cl   17  --   1.87584937E+02  1.74720723E+01 -4.86268906E-01  7.61664355E+00
  25   25   25     Co   27  --   9.57352614E+01  3.35593888E+01 -5.59967712E+01  1.72881498E+01
  26   26   26     Co   27  --   1.05014700E+02  2.94774983E+01 -1.41153349E+01  1.76113373E+01
  27   27   27     Co   27  --   8.29720542E+01  2.48791503E+01 -5.02783569E-01  1.57496494E+01
  28   28   28     Co   27  --   8.24999492E+01  2.81747107E+01  5.20480628E+00  1.57490622E+01
  29   29   29     Ga   31  --   1.00721105E+02  2.91315744E+01  6.30480019E+00  1.19760124E+01
  30   30   30     Ga   31  --   9.50613839E+01  2.86492137E+01  3.46122191E+01  1.19903276E+01
  31   31   31     Ga   31  --   1.03645376E+02  3.00475285E+01  2.09655980E+01  1.19975027E+01
  32   32   32     Ga   31  --   1.04274159E+02  3.35693375E+01  2.26189595E+01  1.20039918E+01
  33   33   33     Ga   31  --   1.09302111E+02  2.89854817E+01 -1.42215463E+00  1.19995526E+01
  34   34   34     Ga   31  --   1.11576311E+02  2.87048768E+01  4.23219956E-01  1.20219596E+01
  35   35   35     Ga   31  --   1.03743749E+02  2.88818819E+01  1.01298912E+00  1.19931890E+01
  36   36   36     Ga   31  --   9.39699344E+01  2.86883164E+01  4.87099983E-02  1.19460570E+01
  37   37   37     Ga   31  --   7.23900582E+01  2.82696236E+01 -1.85548575E-01  1.13689982E+01
  38   38   38     Ga   31  --   9.34678992E+01  2.84926849E+01 -3.63840018E-01  1.19288842E+01
  39   39   39     Ga   31  --   1.05818327E+02  2.90524548E+01  5.07830627E-01  1.19793824E+01
  40   40   40     Ga   31  --   9.77303296E+01  2.88328336E+01  9.46937643E-02  1.19790925E+01
------------------------------------------------------------------------------------------------
  Sum                            6.49593804E+03  8.87985499E+02 -5.71392933E-12  3.92000001E+02
```

The error bar is the root of the sum of the squares of the two changes in each element's mean. It covers the settings and the choice between these two functionals, and not the choice of how to divide space.

| Element | First run (e) | Lighter settings (e) | HSE06 (e) | ± |
| --- | --- | --- | --- | --- |
| Ga | +1.033 | +1.030 | +1.068 | 0.038 |
| Co | +0.455 | +0.465 | +0.400 | 0.065 |
| Cl | -0.592 | -0.593 | -0.601 | 0.008 |

Hirshfeld's rule divides space otherwise. It shares the density at each point among the atoms in proportion to their free, neutral densities, and usually gives smaller charges. Here it was applied to the smooth valence density of the first run.

```
* Integrated atomic properties
# Integrable properties 1 to 4
# Id   cp   ncp   Name  Z   mult     Volume            Pop             Lap          electrons
  1    1    1      Cl   17  --   2.17491250E+02  1.70604983E+01 -4.62027371E-01  7.17686513E+00
  2    2    2      Cl   17  --   1.80287662E+02  1.69668741E+01 -7.90880865E-01  7.11477907E+00
  3    3    3      Cl   17  --   1.62521192E+02  1.86807216E+01 -7.41807517E-01  7.10054869E+00
  4    4    4      Cl   17  --   1.47530434E+02  1.69035615E+01 -8.70380645E-01  7.03669938E+00
  5    5    5      Cl   17  --   1.61604479E+02  1.68515647E+01 -7.35289385E-01  7.13261816E+00
  6    6    6      Cl   17  --   1.70542695E+02  1.74957082E+01 -8.45382607E-01  7.09197490E+00
  7    7    7      Cl   17  --   1.45756989E+02  1.69841409E+01 -8.45526721E-01  7.08604650E+00
  8    8    8      Cl   17  --   1.87634066E+02  1.70057040E+01 -7.49555147E-01  7.11389809E+00
  9    9    9      Cl   17  --   1.89574478E+02  1.69372578E+01 -5.81606047E-01  7.17063777E+00
  10   10   10     Cl   17  --   1.90186029E+02  1.71135983E+01 -8.27410506E-01  7.10991294E+00
  11   11   11     Cl   17  --   1.55504660E+02  1.78268966E+01 -7.89344345E-01  7.07351768E+00
  12   12   12     Cl   17  --   1.71578994E+02  1.69597209E+01 -9.03408162E-01  7.11347792E+00
  13   13   13     Cl   17  --   1.66214071E+02  1.68365702E+01 -8.14689483E-01  7.11292241E+00
  14   14   14     Cl   17  --   2.31603230E+02  1.82800981E+01 -5.09275618E-01  7.17183953E+00
  15   15   15     Cl   17  --   1.68385001E+02  1.73684307E+01 -8.63948867E-01  7.09739479E+00
  16   16   16     Cl   17  --   1.59497832E+02  1.68806795E+01 -9.39194308E-01  7.11817796E+00
  17   17   17     Cl   17  --   1.48094028E+02  1.69623518E+01 -9.68750699E-01  7.10658094E+00
  18   18   18     Cl   17  --   1.80420818E+02  1.69626738E+01 -7.97037447E-01  7.11879749E+00
  19   19   19     Cl   17  --   1.53645998E+02  1.68932149E+01 -9.13830993E-01  7.10479605E+00
  20   20   20     Cl   17  --   1.67301346E+02  1.70888976E+01 -8.72643107E-01  7.12044525E+00
  21   21   21     Cl   17  --   1.68614988E+02  1.75701886E+01 -7.96809174E-01  7.09885504E+00
  22   22   22     Cl   17  --   1.52792364E+02  1.69394632E+01 -7.85849832E-01  7.10376281E+00
  23   23   23     Cl   17  --   1.69481732E+02  1.69517217E+01 -8.00395906E-01  7.11178579E+00
  24   24   24     Cl   17  --   1.57360981E+02  1.71083931E+01 -8.88069922E-01  7.11433099E+00
  25   25   25     Co   27  --   1.07001484E+02  2.68543809E+01  7.47221600E-02  1.73370728E+01
  26   26   26     Co   27  --   1.07357104E+02  2.68101358E+01 -1.91812030E-01  1.73971161E+01
  27   27   27     Co   27  --   1.59266147E+02  2.62434271E+01  1.51086045E+00  1.67456377E+01
  28   28   28     Co   27  --   1.58283092E+02  2.72577190E+01  1.48431503E+00  1.67427366E+01
  29   29   29     Ga   31  --   1.52025994E+02  2.99561045E+01  1.30151414E+00  1.27642547E+01
  30   30   30     Ga   31  --   1.41268810E+02  3.07831225E+01  1.37527534E+00  1.27721932E+01
  31   31   31     Ga   31  --   1.58688974E+02  2.99388318E+01  1.38232589E+00  1.27691410E+01
  32   32   32     Ga   31  --   1.51003881E+02  2.98146273E+01  1.28547252E+00  1.27592348E+01
  33   33   33     Ga   31  --   1.67672355E+02  2.98320013E+01  1.36247156E+00  1.27635061E+01
  34   34   34     Ga   31  --   1.74446887E+02  2.99779025E+01  1.13890105E+00  1.27425153E+01
  35   35   35     Ga   31  --   1.54121302E+02  3.05719453E+01  1.30760741E+00  1.27648350E+01
  36   36   36     Ga   31  --   1.45280347E+02  3.00289124E+01  1.38519382E+00  1.27801677E+01
  37   37   37     Ga   31  --   1.65948966E+02  3.09787580E+01  1.77927994E+00  1.26619852E+01
  38   38   38     Ga   31  --   1.42915941E+02  3.02434948E+01  1.28852871E+00  1.27758677E+01
  39   39   39     Ga   31  --   1.60867114E+02  3.00516547E+01  1.30543087E+00  1.27556215E+01
  40   40   40     Ga   31  --   1.46164321E+02  3.03840662E+01  1.30302782E+00  1.27674507E+01
------------------------------------------------------------------------------------------------
  Sum                            6.49593804E+03  8.82356014E+02  4.17230472E-10  3.92000001E+02
```

critic2 took 19.0 s, reading the grids included, with 16 threads (AMD EPYC).

| Element | Valence | Mean N | Hirshfeld charge (e) | Bader charge (e) |
| --- | --- | --- | --- | --- |
| Ga | 13 | 12.756 | +0.244 | +1.033 |
| Co | 17 | 17.056 | -0.056 | +0.455 |
| Cl | 7 | 7.113 | -0.113 | -0.592 |

The nominal charges are oxidation states that were assumed with the composition, and not calculated, so they need not be this structure's. Against them the mean Bader charges are Ga +1.03 for +1 (103%), Co +0.45 for +3 (15%) and Cl -0.59 for -1 (59%).

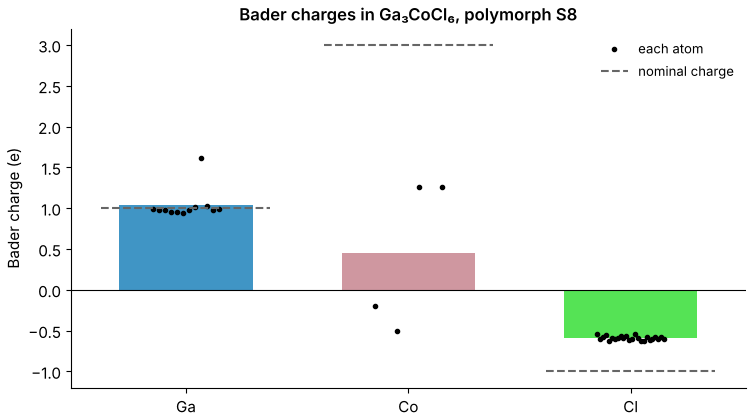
The Bader charge of each atom (dots) and each element's mean (bars), with the assumed nominal charges (dashed).

Neighbours are pairs with no third atom in the sphere that they span, and within 1.2 times either atom's nearest distance, with each distance scaled by the two covalent radii. A contact with under a fifth of the density of the densest one between the same elements is left out, as is one whose line dips twice. Along each pair's straight line the density of all electrons was interpolated, and its least value found. That lies close to the bond critical point of an unbent bond. It is low where closed shells touch, and higher where electrons are shared. Its place divides the distance into two radii.

| Pair | Distance (Å) | In the cell | Least density (e/Å³) | First radius (Å) | Second radius (Å) |
| --- | --- | --- | --- | --- | --- |
| Ga10–Co1 | 2.238 | 1 | 0.546 | 1.14 | 1.10 |
| Ga6–Co2 | 2.239 | 1 | 0.536 | 1.14 | 1.10 |
| Ga8–Co1 | 2.288 | 1 | 0.511 | 1.17 | 1.12 |
| Ga7–Co2 | 2.293 | 1 | 0.489 | 1.17 | 1.12 |
| Ga1–Co2 | 2.296 | 1 | 0.490 | 1.17 | 1.13 |
| Ga12–Co2 | 2.298 | 1 | 0.486 | 1.17 | 1.13 |
| Ga5–Co1 | 2.301 | 1 | 0.487 | 1.20 | 1.10 |
| Ga4–Co2 | 2.302 | 1 | 0.478 | 1.17 | 1.13 |
| Ga2–Co1 | 2.305 | 1 | 0.482 | 1.18 | 1.13 |
| Ga3–Co1 | 2.306 | 1 | 0.483 | 1.18 | 1.13 |
| Ga11–Co2 | 2.307 | 1 | 0.478 | 1.18 | 1.13 |
| Co4–Cl7 | 2.251 | 1 | 0.501 | 1.01 | 1.24 |
| Co4–Cl5 | 2.254 | 1 | 0.489 | 1.01 | 1.24 |
| Co4–Cl22 | 2.259 | 1 | 0.495 | 0.99 | 1.27 |
| Co3–Cl8 | 2.261 | 1 | 0.494 | 1.02 | 1.24 |
| Co3–Cl2 | 2.281 | 1 | 0.482 | 1.03 | 1.25 |
| Co3–Cl5 | 2.295 | 1 | 0.447 | 1.01 | 1.29 |
| Co1–Cl4 | 2.307 | 1 | 0.416 | 1.02 | 1.29 |
| Co3–Cl3 | 2.318 | 1 | 0.441 | 1.02 | 1.30 |
| Co4–Cl13 | 2.324 | 1 | 0.429 | 1.02 | 1.30 |
| Ga9–Cl1 | 2.128 | 1 | 0.722 | 0.96 | 1.17 |
| Ga6–Cl14 | 2.140 | 1 | 0.700 | 0.96 | 1.18 |
| Ga9–Cl9 | 2.148 | 1 | 0.690 | 0.97 | 1.18 |
| Ga9–Cl4 | 2.260 | 1 | 0.543 | 0.99 | 1.27 |
| Ga9–Cl11 | 2.264 | 1 | 0.533 | 1.00 | 1.27 |
| Ga5–Cl10 | 2.297 | 1 | 0.504 | 1.01 | 1.29 |
| Ga10–Cl6 | 2.306 | 1 | 0.489 | 1.01 | 1.29 |
| Ga1–Cl20 | 2.308 | 1 | 0.492 | 1.02 | 1.29 |
| Ga10–Cl7 | 2.310 | 1 | 0.481 | 1.02 | 1.29 |
| Ga8–Cl19 | 2.314 | 1 | 0.476 | 1.02 | 1.30 |
| Ga8–Cl15 | 2.319 | 1 | 0.477 | 1.02 | 1.30 |
| Ga12–Cl3 | 2.323 | 1 | 0.479 | 1.02 | 1.30 |
| Ga7–Cl22 | 2.346 | 1 | 0.451 | 1.03 | 1.31 |
| Ga4–Cl21 | 2.348 | 1 | 0.451 | 1.03 | 1.31 |
| Ga2–Cl23 | 2.357 | 1 | 0.443 | 1.04 | 1.32 |
| Ga3–Cl12 | 2.359 | 1 | 0.441 | 1.04 | 1.32 |
| Ga1–Cl13 | 2.361 | 1 | 0.440 | 1.04 | 1.32 |
| Ga8–Cl21 | 2.362 | 1 | 0.434 | 1.04 | 1.32 |
| Ga11–Cl18 | 2.367 | 1 | 0.439 | 1.04 | 1.33 |
| Ga3–Cl8 | 2.369 | 1 | 0.430 | 1.04 | 1.33 |
| Ga2–Cl11 | 2.382 | 1 | 0.416 | 1.05 | 1.33 |
| Ga11–Cl23 | 2.383 | 1 | 0.414 | 1.05 | 1.33 |
| Ga7–Cl17 | 2.394 | 1 | 0.405 | 1.05 | 1.34 |
| Ga7–Cl16 | 2.397 | 1 | 0.404 | 1.05 | 1.34 |
| Ga2–Cl24 | 2.401 | 1 | 0.405 | 1.06 | 1.34 |
| Ga10–Cl17 | 2.402 | 1 | 0.397 | 1.06 | 1.35 |
| Ga5–Cl16 | 2.407 | 1 | 0.395 | 1.06 | 1.35 |
| Ga6–Cl19 | 2.410 | 1 | 0.385 | 1.06 | 1.35 |
| Ga12–Cl2 | 2.418 | 1 | 0.394 | 1.06 | 1.35 |
| Ga4–Cl6 | 2.424 | 1 | 0.382 | 1.07 | 1.36 |
| Ga4–Cl24 | 2.429 | 1 | 0.382 | 1.07 | 1.36 |
| Ga12–Cl15 | 2.429 | 1 | 0.379 | 1.07 | 1.36 |
| Ga11–Cl12 | 2.458 | 1 | 0.359 | 1.08 | 1.38 |
| Ga3–Cl18 | 2.464 | 1 | 0.359 | 1.08 | 1.38 |
| Ga1–Cl10 | 2.519 | 1 | 0.318 | 1.11 | 1.41 |
| Ga5–Cl20 | 2.531 | 1 | 0.310 | 1.11 | 1.42 |

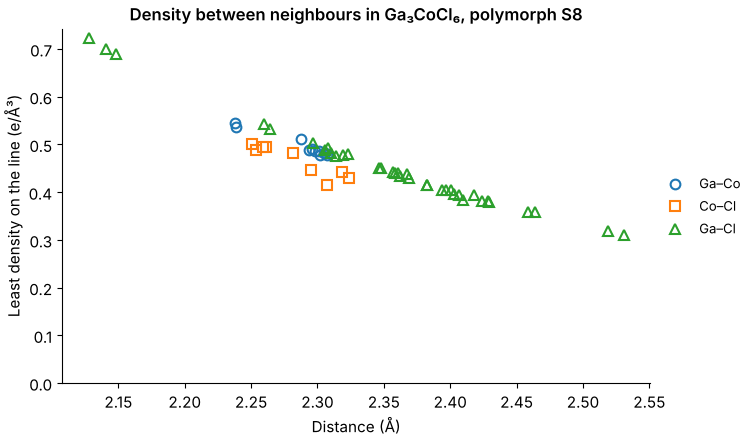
The least electron density on the straight line between each pair of neighbours, against their distance.

This is the density in e/Å³ along the densest contact of each pair of elements, against the share of the way from the first atom to the second.

| Share | Ga–Co, 2.24 Å | Co–Cl, 2.25 Å | Ga–Cl, 2.13 Å |
| --- | --- | --- | --- |
| 0.15 | 33.7 | 22.6 | 38.8 |
| 0.20 | 12 | 10.6 | 14.9 |
| 0.25 | 4.23 | 4.32 | 5.43 |
| 0.30 | 1.77 | 1.81 | 2.19 |
| 0.35 | 0.977 | 0.884 | 1.13 |
| 0.40 | 0.695 | 0.565 | 0.789 |
| 0.45 | 0.584 | 0.501 | 0.722 |
| 0.50 | 0.546 | 0.563 | 0.781 |
| 0.55 | 0.567 | 0.715 | 0.925 |
| 0.60 | 0.678 | 0.951 | 1.14 |
| 0.65 | 0.999 | 1.27 | 1.42 |
| 0.70 | 1.87 | 1.67 | 1.73 |
| 0.75 | 4.21 | 2.04 | 2.06 |
| 0.80 | 10.1 | 2.81 | 3.22 |
| 0.85 | 21.1 | 8.69 | 11.4 |

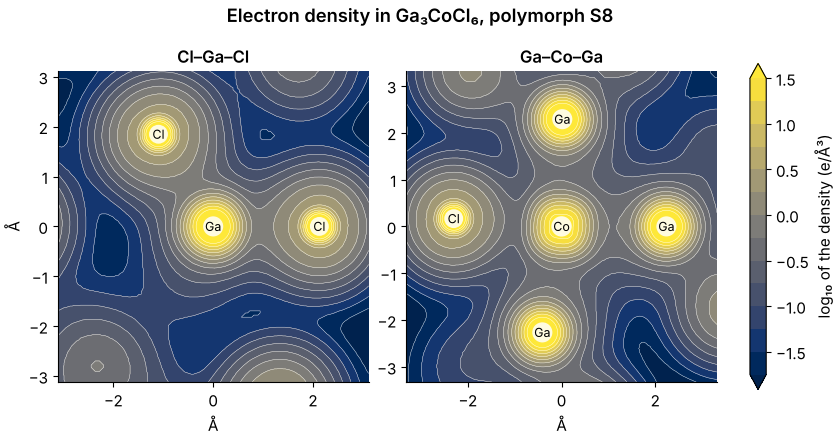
The density of all electrons in planes through Cl–Ga–Cl and Ga–Co–Ga, with contours a quarter of a decade apart. Atoms within 0.35 Å of a plane are labelled.

The electron localisation function, ELF, is near 1 where electrons pair, 0.5 in a uniform gas, and near 0 between closed shells. It was found from the smooth valence orbitals, as the mean of the two spins', on a grid of 64×64×70 points, so it is only qualitative near a nucleus, and means nothing inside the cores. These are its values along the same lines.

| Share | Ga–Co | Co–Cl | Ga–Cl |
| --- | --- | --- | --- |
| 0.25 | 0.14 | 0.38 | 0.09 |
| 0.30 | 0.24 | 0.22 | 0.17 |
| 0.35 | 0.29 | 0.13 | 0.21 |
| 0.40 | 0.34 | 0.09 | 0.24 |
| 0.45 | 0.45 | 0.21 | 0.39 |
| 0.50 | 0.46 | 0.47 | 0.61 |
| 0.55 | 0.31 | 0.72 | 0.78 |
| 0.60 | 0.18 | 0.84 | 0.82 |
| 0.65 | 0.14 | 0.87 | 0.82 |
| 0.70 | 0.20 | 0.87 | 0.78 |
| 0.75 | 0.33 | 0.82 | 0.70 |

| Pair | Mean ELF where the density is least |
| --- | --- |
| Ga–Co | 0.41 |
| Co–Cl | 0.18 |
| Ga–Cl | 0.28 |

Its maxima above 0.6 that lie over 0.45 Å from every nucleus mark bonding pairs, lone pairs, or the closed outer shell of an anion or a cation. One this close to a heavy atom can lie inside its core. In a void with almost no density the function is unreliable. Those over 0.5 Å beyond the nearest atom's covalent radius aren't listed. This is the highest beside each site.

| Nearest site | ELF | Fractional position | Distance (Å) | Next nearest | Its distance (Å) |
| --- | --- | --- | --- | --- | --- |
| Cl4 | 0.92 | 0.109 0.984 0.214 | 0.79 | Ga9 | 2.55 |
| Cl18 | 0.91 | 0.312 0.469 0.700 | 0.82 | Cl7 | 2.66 |
| Cl15 | 0.91 | 0.094 0.672 0.743 | 0.77 | Ga8 | 2.70 |
| Cl23 | 0.91 | 0.266 0.203 0.586 | 0.76 | Ga11 | 2.71 |
| Cl6 | 0.91 | 0.766 0.688 0.643 | 0.78 | Ga10 | 2.68 |
| Cl11 | 0.91 | 0.156 0.375 0.257 | 0.83 | Ga9 | 2.64 |
| Cl21 | 0.91 | 0.922 0.000 0.357 | 0.80 | Ga8 | 2.67 |
| Cl22 | 0.91 | 0.766 0.594 0.000 | 0.77 | Co4 | 2.62 |
| Cl20 | 0.91 | 0.375 0.188 0.971 | 0.78 | Ga1 | 2.71 |
| Cl3 | 0.91 | 0.938 0.672 0.100 | 0.79 | Ga12 | 2.64 |
| Cl24 | 0.91 | 0.641 0.094 0.300 | 0.77 | Ga4 | 2.66 |
| Cl17 | 0.91 | 0.344 0.922 0.729 | 0.75 | Ga10 | 2.75 |
| Cl10 | 0.91 | 0.781 0.797 0.171 | 0.80 | Ga5 | 2.69 |
| Cl13 | 0.91 | 0.797 0.172 0.071 | 0.77 | Ga1 | 2.69 |
| Cl2 | 0.91 | 0.141 0.984 0.871 | 0.80 | Co3 | 2.75 |
| Cl8 | 0.91 | 0.156 0.578 0.343 | 0.79 | Co3 | 2.66 |
| Cl7 | 0.91 | 0.578 0.453 0.714 | 0.80 | Co4 | 2.70 |
| Cl19 | 0.91 | 0.062 0.188 0.486 | 0.82 | Ga8 | 2.71 |
| Cl12 | 0.91 | 0.531 0.438 0.343 | 0.76 | Ga3 | 2.73 |
| Cl5 | 0.91 | 0.422 0.438 0.143 | 0.79 | Co4 | 2.64 |
| Cl14 | 0.91 | 0.781 0.469 0.600 | 0.78 | Ga6 | 2.47 |
| Cl1 | 0.91 | 0.125 0.297 0.900 | 0.79 | Ga9 | 2.42 |
| Cl9 | 0.91 | 0.859 0.375 0.257 | 0.77 | Ga9 | 2.48 |
| Cl16 | 0.91 | 0.500 0.734 0.100 | 0.83 | Ga5 | 2.68 |

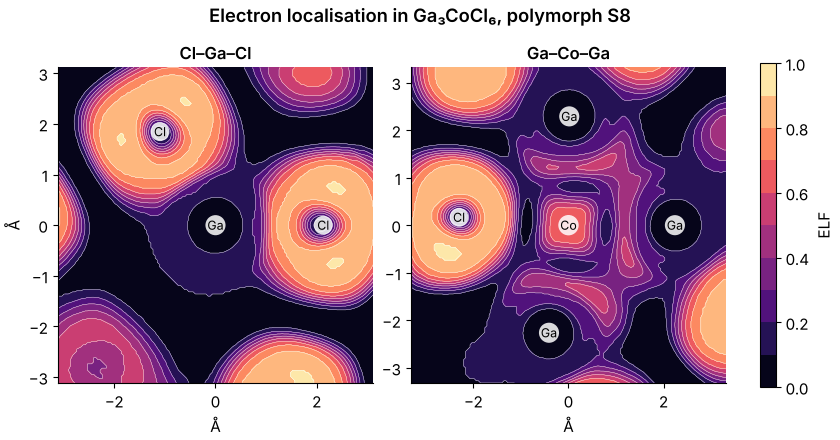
The electron localisation function of the valence electrons in planes through Cl–Ga–Cl and Ga–Co–Ga. Atoms within 0.35 Å of a plane are labelled, and values inside their cores mean nothing. Any specks or ragged edges where the density is low are numerical noise.

VASP averages an electron's electrostatic energy in the smooth density over a small sphere round each nucleus. Between atoms of one element, a lower energy tends to bind the core electrons more tightly. It isn't a core level, which also feels exchange and correlation, and the true shape of the atom's own shells inside its sphere. So calculated core levels can split by more or less. These are VASP's values in eV, with the atoms in order of atomic number.

```
 average (electrostatic) potential at core
       1-150.4639       2-151.1580       3-151.1817       4-151.5988       5-151.0287
       6-151.3683       7-151.3926       8-151.1100       9-150.6256      10-151.2082
      11-151.5666      12-151.2371      13-151.1510      14-150.4842      15-151.4020
      16-151.2686      17-151.3500      18-151.0803      19-151.1804      20-151.1191
      21-151.3020      22-151.1458      23-151.1639      24-151.2369      25 -92.2913
      26 -92.4176      27 -94.3107      28 -94.2774      29-118.4223      30-118.4285
      31-118.2926      32-118.4986      33-118.2815      34-118.3338      35-118.4074
      36-118.2808      37-118.8939      38-118.4428      39-118.4176      40-118.4478
```

| Site | Energy at the core (eV) | Below the element's mean (eV) | Madelung potential of the Bader charges (V) | Of the nominal charges (V) |
| --- | --- | --- | --- | --- |
| Ga1 | -118.422 | -0.01 | -5.50 | +1.06 |
| Ga2 | -118.428 | 0.00 | -5.44 | -2.21 |
| Ga3 | -118.293 | -0.14 | -6.37 | -1.76 |
| Ga4 | -118.499 | +0.07 | -5.01 | +0.46 |
| Ga5 | -118.281 | -0.15 | -5.83 | -1.44 |
| Ga6 | -118.334 | -0.10 | -5.42 | +0.26 |
| Ga7 | -118.407 | -0.02 | -5.28 | +1.87 |
| Ga8 | -118.281 | -0.15 | -6.10 | -1.92 |
| Ga9 | -118.894 | +0.46 | -14.14 | -17.36 |
| Ga10 | -118.443 | +0.01 | -4.67 | +1.89 |
| Ga11 | -118.418 | -0.01 | -5.71 | -0.03 |
| Ga12 | -118.448 | +0.02 | -5.38 | +1.39 |
| Co1 | -92.291 | -1.03 | +9.76 | -6.81 |
| Co2 | -92.418 | -0.91 | +14.25 | -1.02 |
| Co3 | -94.311 | +0.99 | -12.03 | -24.26 |
| Co4 | -94.277 | +0.95 | -11.58 | -23.90 |
| Cl1 | -150.464 | -0.70 | +3.19 | -0.18 |
| Cl2 | -151.158 | 0.00 | +5.53 | +10.62 |
| Cl3 | -151.182 | +0.02 | +4.67 | +7.78 |
| Cl4 | -151.599 | +0.44 | +6.42 | +11.75 |
| Cl5 | -151.029 | -0.13 | +5.08 | +11.99 |
| Cl6 | -151.368 | +0.21 | +5.94 | +8.65 |
| Cl7 | -151.393 | +0.23 | +7.18 | +13.35 |
| Cl8 | -151.110 | -0.05 | +4.12 | +8.18 |
| Cl9 | -150.626 | -0.53 | +4.19 | +1.72 |
| Cl10 | -151.208 | +0.05 | +5.06 | +7.35 |
| Cl11 | -151.567 | +0.41 | +5.10 | +3.81 |
| Cl12 | -151.237 | +0.08 | +5.58 | +8.41 |
| Cl13 | -151.151 | -0.01 | +5.32 | +8.81 |
| Cl14 | -150.484 | -0.68 | +2.83 | +3.58 |
| Cl15 | -151.402 | +0.24 | +5.77 | +8.50 |
| Cl16 | -151.269 | +0.11 | +6.00 | +10.51 |
| Cl17 | -151.350 | +0.19 | +7.33 | +12.28 |
| Cl18 | -151.080 | -0.08 | +4.16 | +5.42 |
| Cl19 | -151.180 | +0.02 | +6.23 | +8.01 |
| Cl20 | -151.119 | -0.04 | +5.75 | +8.04 |
| Cl21 | -151.302 | +0.14 | +4.95 | +6.24 |
| Cl22 | -151.146 | -0.01 | +5.76 | +10.16 |
| Cl23 | -151.164 | 0.00 | +4.86 | +6.21 |
| Cl24 | -151.237 | +0.08 | +5.55 | +7.57 |

The Madelung potentials are Ewald sums over point charges at the other nuclei. A higher one binds electrons more tightly, but it leaves out the atom's own charge and the shapes of its neighbours, so it need not follow small shifts. Their energy, E = ½ Σ qV, is -2.45 eV per atom with the Bader charges and -4.68 with the nominal ones.

## Thermal expansion and heat capacity of polymorph S8

The phonons here are calculated in the learned interatomic potential that was used for the structure search.

A harmonic crystal doesn't expand. A real one does because its frequencies change with strain, so that straining it can lower the phonons' free energy at the cost of some elastic energy. Two routes are taken. The first expands to first order about the static structure, which gives every direction. The second finds the least of the free energy over several volumes, which also gives the bulk modulus against temperature, but it keeps the static shape of the cell at each volume. Neither includes the change of frequency that the phonons' own amplitudes bring.

Polymorph S8's values are those of ordering S8 (P1, 40 atoms) alone. It stands for 100% of the weight at 300 K, which is its own and that of any other orderings that weren't calculated and are assigned to it. It is periodic, so disorder among the sites isn't included.

### Polymorph S8

The ordering (P1, 40 atoms) was taken from DFT and relaxed again in the learned potential, since phonons need a structure at rest in the forces that are used. Its volume went from 24.065 to 24.150 Å³ per atom, a change of 0.4%, and the furthest that an atom moved within the cell was 0.066 Å. The conventional cell is then a = 10.108, b = 10.694 and c = 10.856 Å, with α = 63.3°, β = 82.9° and γ = 67.4°.

The force constants come from moving each of the 40 atoms of the primitive cell by ±0.02 Å along three axes, in a supercell of 1800 atoms whose shortest repeat is 36.4 Å. On a mesh of 8×8×8 wave vectors, which avoids Γ, the frequencies reach 13.20 THz and average 5.35 THz. The lowest is 0.11 THz, so none is imaginary.

The mesh's modes are spread as follows, per atom of the crystal. Each mode is divided among the elements by their shares of its kinetic energy.

| Frequency (THz) | All | Cl | Co | Ga |
| --- | --- | --- | --- | --- |
| 0.00 to 0.44 | 0.0032 | 0.0015 | 0.0004 | 0.0014 |
| 0.44 to 0.88 | 0.0531 | 0.0329 | 0.0039 | 0.0163 |
| 0.88 to 1.32 | 0.1038 | 0.0587 | 0.0128 | 0.0323 |
| 1.32 to 1.76 | 0.1374 | 0.0753 | 0.0155 | 0.0465 |
| 1.76 to 2.20 | 0.1744 | 0.0872 | 0.0158 | 0.0715 |
| 2.20 to 2.64 | 0.2043 | 0.1114 | 0.0165 | 0.0764 |
| 2.64 to 3.08 | 0.1999 | 0.1174 | 0.0137 | 0.0688 |
| 3.08 to 3.52 | 0.2018 | 0.1187 | 0.0110 | 0.0721 |
| 3.52 to 3.96 | 0.1556 | 0.0924 | 0.0070 | 0.0562 |
| 3.96 to 4.40 | 0.1724 | 0.1103 | 0.0053 | 0.0567 |
| 4.40 to 4.84 | 0.1566 | 0.1032 | 0.0052 | 0.0482 |
| 4.84 to 5.28 | 0.1199 | 0.0761 | 0.0056 | 0.0382 |
| 5.28 to 5.72 | 0.0828 | 0.0452 | 0.0031 | 0.0344 |
| 5.72 to 6.16 | 0.1092 | 0.0692 | 0.0024 | 0.0376 |
| 6.16 to 6.60 | 0.1063 | 0.0792 | 0.0064 | 0.0206 |
| 6.60 to 7.04 | 0.0693 | 0.0513 | 0.0020 | 0.0160 |
| 7.04 to 7.48 | 0.0932 | 0.0656 | 0.0039 | 0.0236 |
| 7.48 to 7.92 | 0.1222 | 0.0848 | 0.0119 | 0.0254 |
| 7.92 to 8.36 | 0.1043 | 0.0730 | 0.0111 | 0.0202 |
| 8.36 to 8.80 | 0.1063 | 0.0727 | 0.0116 | 0.0220 |
| 8.80 to 9.24 | 0.1009 | 0.0702 | 0.0153 | 0.0153 |
| 9.24 to 9.68 | 0.1018 | 0.0622 | 0.0243 | 0.0152 |
| 9.68 to 10.12 | 0.1112 | 0.0532 | 0.0350 | 0.0230 |
| 10.12 to 10.56 | 0.0787 | 0.0246 | 0.0363 | 0.0179 |
| 10.56 to 11.00 | 0.0564 | 0.0182 | 0.0218 | 0.0164 |
| 11.44 to 11.88 | 0.0250 | 0.0179 | 0.0003 | 0.0067 |
| 12.76 to 13.20 | 0.0500 | 0.0274 | 0.0017 | 0.0209 |

#### Heat capacity and entropy

With x = hν/kT, a mode adds k·x²eˣ/(eˣ − 1)² to the heat capacity, k[x/(eˣ − 1) − ln(1 − e⁻ˣ)] to the entropy, and hν/2 + kT ln(1 − e⁻ˣ) to the free energy. These are averaged over the mesh, and given per atom. The mean square frequency is 37.88 THz², which corresponds to a Debye temperature of (h/k)·√(5⟨ν²⟩/3) = 381 K.

| T (K) | Free energy (meV) | Energy (meV) | Entropy (k) | Cv (k) | Cv (J/(g K)) |
| --- | --- | --- | --- | --- | --- |
| 0 | 33.18 | 33.18 | 0.0000 | 0.0000 | 0.0000 |
| 30 | 32.99 | 33.60 | 0.2352 | 0.4703 | 0.0813 |
| 40 | 32.72 | 34.11 | 0.4049 | 0.7200 | 0.1245 |
| 50 | 32.29 | 34.83 | 0.5910 | 0.9539 | 0.1650 |
| 75 | 30.49 | 37.45 | 1.0757 | 1.4490 | 0.2506 |
| 100 | 27.66 | 40.99 | 1.5467 | 1.8248 | 0.3156 |
| 125 | 23.85 | 45.24 | 1.9851 | 2.1004 | 0.3632 |
| 150 | 19.14 | 49.99 | 2.3867 | 2.3000 | 0.3977 |
| 200 | 7.30 | 60.50 | 3.0865 | 2.5521 | 0.4413 |
| 250 | −7.30 | 71.82 | 3.6726 | 2.6937 | 0.4658 |
| 300 | −24.22 | 83.63 | 4.1719 | 2.7791 | 0.4806 |
| 350 | −43.15 | 95.73 | 4.6047 | 2.8338 | 0.4900 |
| 400 | −63.83 | 108.02 | 4.9857 | 2.8707 | 0.4964 |
| 450 | −86.06 | 120.45 | 5.3254 | 2.8968 | 0.5009 |
| 500 | −109.67 | 132.98 | 5.6316 | 2.9157 | 0.5042 |
| 600 | −160.57 | 158.22 | 6.1657 | 2.9409 | 0.5086 |
| 700 | −215.71 | 183.63 | 6.6202 | 2.9563 | 0.5112 |
| 800 | −274.50 | 209.15 | 7.0157 | 2.9664 | 0.5130 |
| 900 | −336.49 | 234.75 | 7.3655 | 2.9734 | 0.5142 |
| 1000 | −401.34 | 260.39 | 7.6791 | 2.9784 | 0.5150 |

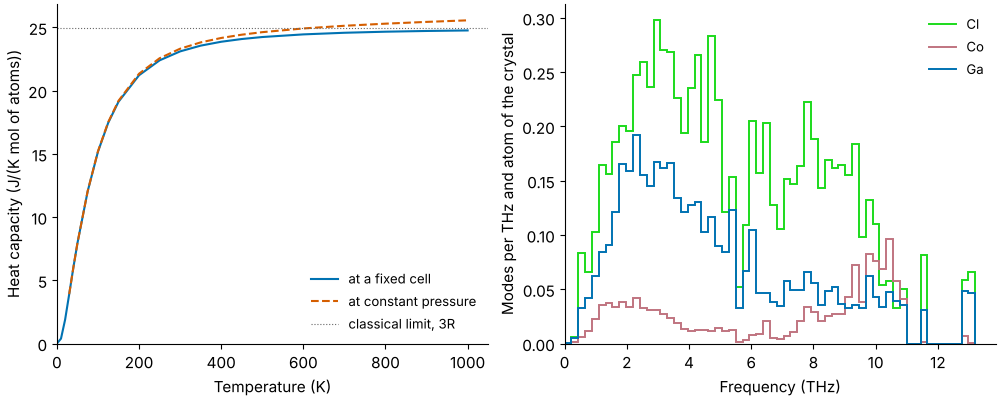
The lattice's heat capacity in S8 (left), and the density of the phonons from which it comes, divided among the elements by their shares of each mode's kinetic energy (right).

#### Stiffness

The cell was strained by ±0.6% in each of the six Voigt directions, with shears as engineering strains, and its atoms were relaxed each time. x, y and z are the Cartesian axes in which the conventional cell's unit vectors are a = (1.000, 0.001, −0.001), b = (0.385, 0.923, 0.000), c = (0.124, 0.435, 0.892). Stresses are in GPa, and positive in tension.

| Strain | xx | yy | zz | yz | xz | xy | Energy (meV/atom) | Largest shift (Å) |
| --- | --- | --- | --- | --- | --- | --- | --- | --- |
| +xx | 0.240 | 0.085 | 0.099 | 0.025 | −0.016 | 0.008 | 0.109 | 0.053 |
| −xx | −0.248 | −0.085 | −0.103 | −0.026 | 0.016 | −0.009 | 0.112 | 0.046 |
| +yy | 0.081 | 0.258 | 0.086 | −0.013 | 0.012 | 0.001 | 0.120 | 0.039 |
| −yy | −0.089 | −0.269 | −0.085 | 0.013 | −0.013 | −0.001 | 0.121 | 0.062 |
| +zz | 0.099 | 0.087 | 0.197 | 0.019 | 0.007 | −0.020 | 0.090 | 0.077 |
| −zz | −0.104 | −0.086 | −0.202 | −0.019 | −0.008 | 0.021 | 0.091 | 0.082 |
| +yz | 0.025 | −0.014 | 0.018 | 0.085 | −0.012 | 0.002 | 0.041 | 0.015 |
| −yz | −0.026 | 0.013 | −0.019 | −0.085 | 0.011 | −0.001 | 0.041 | 0.015 |
| +xz | −0.017 | 0.013 | 0.008 | −0.012 | 0.081 | 0.019 | 0.037 | 0.042 |
| −xz | 0.015 | −0.012 | −0.008 | 0.011 | −0.082 | −0.019 | 0.040 | 0.034 |
| +xy | 0.008 | 0.000 | −0.021 | 0.002 | 0.019 | 0.074 | 0.036 | 0.019 |
| −xy | −0.009 | −0.001 | 0.020 | −0.001 | −0.019 | −0.073 | 0.036 | 0.019 |

Each column of the stiffness is the difference between two such stresses over 0.012. So C₁₁ = (0.240 − (−0.248))/0.012 = 40.6 GPa. Making the matrix symmetric and giving it the relaxed structure's symmetry changes no entry by more than 0.1 GPa.

| C (GPa) | xx | yy | zz | yz | xz | xy |
| --- | --- | --- | --- | --- | --- | --- |
| xx | 40.6 | 14.2 | 16.9 | 4.3 | −2.6 | 1.4 |
| yy | 14.2 | 43.9 | 14.3 | −2.2 | 2.1 | 0.1 |
| zz | 16.9 | 14.3 | 33.3 | 3.1 | 1.3 | −3.4 |
| yz | 4.3 | −2.2 | 3.1 | 14.2 | −1.9 | 0.2 |
| xz | −2.6 | 2.1 | 1.3 | −1.9 | 13.6 | 3.1 |
| xy | 1.4 | 0.1 | −3.4 | 0.2 | 3.1 | 12.2 |

Its least eigenvalue is 7.8 GPa, so it resists every strain. Its inverse is the compliance S, and one over the sum of S's upper left nine entries is the static bulk modulus under even pressure, 22.5 GPa.

#### Grüneisen parameters

The force constants were calculated again in each of the twelve strained cells. A mode with eigenvector e and angular frequency ω then has γᵢ = −⟨e|∂D/∂εᵢ|e⟩/(2ω²) = −∂ln ω/∂εᵢ, where D is the dynamical matrix, and its volume parameter is the mean of γ along x, y and z. The optical modes at Γ are these. Modes within 0.005 THz share their mean. No separate long-range electric term is added to the phonons, so the splitting of longitudinal from transverse optical modes is missing at Γ and rough near it.

| Mode | THz | Mostly | γ xx | γ yy | γ zz | γ volume |
| --- | --- | --- | --- | --- | --- | --- |
| 4 | 0.70 | Cl 84% | 12.39 | −26.49 | −4.30 | −6.13 |
| 5 | 1.17 | Cl 62% | 0.73 | 0.95 | 1.49 | 1.06 |
| 6 | 1.25 | Cl 57% | 1.15 | 0.11 | 1.03 | 0.76 |
| 7 | 1.32 | Cl 58% | −0.88 | 0.31 | 0.17 | −0.13 |
| 8 | 1.40 | Cl 62% | 0.18 | 0.39 | 1.27 | 0.61 |
| 9 | 1.55 | Ga 51% | 1.14 | 0.25 | 0.63 | 0.67 |
| 10 | 1.63 | Cl 68% | 0.84 | 0.41 | 0.31 | 0.52 |
| 11 | 1.72 | Cl 60% | 1.26 | 0.80 | 0.49 | 0.85 |
| 12 | 1.83 | Cl 61% | 1.22 | 0.56 | 1.66 | 1.15 |
| 13 | 1.86 | Cl 51% | 0.31 | 0.17 | −0.26 | 0.08 |
| 14 | 1.91 | Cl 53% | 1.21 | 1.45 | 1.32 | 1.33 |
| 15 | 1.94 | Ga 53% | −0.10 | 0.30 | 0.71 | 0.30 |
| 16 | 1.97 | Cl 57% | 0.62 | −0.45 | 0.33 | 0.17 |
| 17 | 2.09 | Cl 51% | 0.27 | 0.68 | 1.02 | 0.66 |
| 18 | 2.16 | Cl 48% | 1.19 | 0.56 | 0.45 | 0.73 |
| 19 | 2.17 | Cl 48% | 0.15 | 0.20 | 1.03 | 0.46 |
| 20 | 2.18 | Cl 51% | 0.68 | 0.58 | 0.39 | 0.55 |
| 21 | 2.26 | Ga 48% | 0.48 | 0.04 | 1.02 | 0.51 |
| 22 | 2.30 | Cl 55% | 0.69 | 0.71 | 0.36 | 0.59 |
| 23 | 2.32 | Cl 50% | −0.10 | 0.57 | 1.25 | 0.57 |
| 24 | 2.44 | Cl 50% | 0.73 | 0.62 | 0.48 | 0.61 |
| 25 | 2.51 | Cl 71% | 0.45 | 0.93 | 1.09 | 0.82 |
| 26 | 2.51 | Cl 50% | 0.49 | 0.59 | 0.54 | 0.54 |
| 27 | 2.57 | Cl 61% | 0.18 | 0.16 | 1.19 | 0.51 |
| 28 | 2.65 | Cl 49% | 0.86 | 0.75 | 0.84 | 0.82 |
| 29 | 2.68 | Cl 67% | 0.58 | 0.53 | 0.93 | 0.68 |
| 30 | 2.72 | Cl 67% | 0.46 | 1.71 | 1.54 | 1.23 |
| 31 | 2.87 | Cl 56% | 0.09 | 0.38 | 0.58 | 0.35 |
| 32 | 2.90 | Cl 53% | 0.75 | 0.70 | 0.83 | 0.76 |
| 33 | 2.94 | Cl 52% | 0.76 | 0.51 | 0.37 | 0.55 |
| 34 | 3.03 | Cl 80% | 0.93 | 1.29 | 1.01 | 1.08 |
| 35 | 3.04 | Cl 52% | 0.14 | 0.78 | 0.84 | 0.59 |
| 36 | 3.09 | Cl 54% | 0.66 | 0.77 | 0.88 | 0.77 |
| 37 | 3.16 | Cl 65% | 0.94 | 1.28 | 1.12 | 1.11 |
| 38 | 3.17 | Cl 61% | 0.41 | 0.84 | 0.59 | 0.61 |
| 39 | 3.25 | Cl 57% | 0.47 | 0.71 | 0.93 | 0.70 |
| 40 | 3.27 | Cl 66% | 0.74 | 0.76 | 0.90 | 0.80 |
| 41 | 3.38 | Ga 57% | 0.88 | 0.55 | 0.49 | 0.64 |
| 42 | 3.46 | Cl 51% | 0.94 | 0.47 | 0.79 | 0.73 |
| 43 | 3.49 | Cl 68% | 0.48 | 1.03 | 0.82 | 0.78 |
| 44 | 3.56 | Cl 60% | 0.51 | 0.66 | 0.68 | 0.62 |
| 45 | 3.59 | Cl 66% | 0.56 | 0.63 | 0.97 | 0.72 |
| 46 | 3.69 | Cl 59% | 0.46 | 0.64 | 0.20 | 0.43 |
| 47 | 3.76 | Cl 56% | 0.82 | 0.94 | 1.07 | 0.94 |
| 48 | 3.87 | Cl 63% | 0.30 | 0.87 | 1.05 | 0.74 |
| 49 | 3.95 | Cl 69% | 0.72 | 0.75 | 0.80 | 0.75 |
| 50 | 4.00 | Cl 55% | 0.77 | 0.54 | 0.71 | 0.68 |
| 51 | 4.04 | Cl 70% | 0.75 | 0.33 | 0.91 | 0.66 |
| 52 | 4.09 | Cl 62% | 0.62 | 1.04 | 1.09 | 0.91 |
| 53 | 4.21 | Cl 52% | 0.24 | 1.09 | 0.28 | 0.53 |
| 54 | 4.26 | Cl 73% | 0.19 | 0.77 | 0.84 | 0.60 |
| 55 | 4.33 | Cl 58% | 0.58 | 0.47 | 0.58 | 0.54 |
| 56 | 4.34 | Cl 67% | 0.43 | 0.87 | 0.71 | 0.67 |
| 57 | 4.41 | Cl 59% | 0.66 | 0.92 | 0.82 | 0.80 |
| 58 | 4.49 | Cl 50% | 0.20 | 0.35 | 0.61 | 0.39 |
| 59 | 4.58 | Cl 67% | 0.52 | 0.30 | 0.63 | 0.48 |
| 60 | 4.65 | Cl 74% | 0.33 | 1.29 | 0.49 | 0.71 |
| 61 | 4.69 | Cl 70% | 0.49 | 0.33 | 0.72 | 0.51 |
| 62 | 4.77 | Cl 77% | 0.45 | 0.96 | 0.71 | 0.70 |
| 63 | 4.85 | Cl 69% | 0.45 | 0.36 | 0.90 | 0.57 |
| 64 | 4.88 | Cl 73% | 0.66 | 1.47 | 0.85 | 1.00 |
| 65 | 4.94 | Cl 52% | 0.28 | 0.55 | 0.43 | 0.42 |
| 66 | 5.11 | Cl 60% | 0.25 | 0.78 | 0.66 | 0.56 |
| 67 | 5.18 | Cl 48% | 0.41 | 1.01 | 0.55 | 0.65 |
| 68 | 5.19 | Cl 54% | 0.52 | 0.86 | 0.72 | 0.70 |
| 69 | 5.36 | Cl 56% | 0.29 | 0.66 | 0.48 | 0.48 |
| 70 | 5.44 | Cl 51% | 0.68 | 0.79 | 0.79 | 0.76 |
| 71 | 5.63 | Cl 67% | 1.81 | 0.77 | 0.95 | 1.18 |
| 72 | 5.80 | Cl 60% | 0.38 | 0.90 | 0.85 | 0.71 |
| 73 | 6.01 | Cl 73% | 1.36 | 0.62 | 0.72 | 0.90 |
| 74 | 6.08 | Cl 63% | 0.79 | 0.68 | 0.75 | 0.74 |
| 75 | 6.14 | Cl 63% | 1.04 | 0.83 | 1.00 | 0.96 |
| 76 | 6.18 | Cl 69% | 0.56 | 0.41 | 1.37 | 0.78 |
| 77 | 6.26 | Cl 71% | 0.96 | 0.67 | 0.81 | 0.81 |
| 78 | 6.40 | Cl 80% | 0.69 | 0.94 | 0.83 | 0.82 |
| 79 | 6.45 | Cl 77% | 0.87 | 1.38 | 0.39 | 0.88 |
| 80 | 6.51 | Cl 75% | 0.98 | 0.63 | 0.37 | 0.66 |
| 81 | 6.81 | Cl 71% | 0.36 | 0.64 | 0.70 | 0.57 |
| 82 | 6.84 | Cl 76% | 1.01 | 0.75 | 0.70 | 0.82 |
| 83 | 7.11 | Cl 66% | 1.08 | 0.87 | 0.72 | 0.89 |
| 84 | 7.22 | Cl 74% | 1.02 | 0.79 | 0.44 | 0.75 |
| 85 | 7.28 | Cl 75% | 1.75 | 1.47 | 1.10 | 1.44 |
| 86 | 7.45 | Cl 67% | 1.14 | 1.01 | 1.01 | 1.05 |
| 87 | 7.55 | Cl 69% | 0.75 | 0.95 | 0.87 | 0.86 |
| 88 | 7.65 | Cl 69% | 1.11 | 1.26 | 0.92 | 1.10 |
| 89 | 7.73 | Cl 74% | 0.53 | 1.11 | 0.67 | 0.77 |
| 90 | 7.79 | Cl 67% | 0.53 | 0.94 | 0.46 | 0.64 |
| 91 | 7.84 | Cl 77% | 1.89 | 0.38 | 0.28 | 0.85 |
| 92 | 7.91 | Cl 75% | 0.88 | 1.05 | 0.68 | 0.87 |
| 93 | 8.04 | Cl 62% | 0.48 | 0.73 | 0.60 | 0.60 |
| 94 | 8.25 | Cl 69% | 0.63 | 0.94 | 0.73 | 0.76 |
| 95 | 8.33 | Cl 67% | 0.46 | 0.57 | 0.48 | 0.50 |
| 96 | 8.40 | Cl 68% | 0.34 | 0.95 | 0.57 | 0.62 |
| 97 | 8.52 | Cl 72% | 0.35 | 0.92 | 0.48 | 0.58 |
| 98 | 8.64 | Cl 69% | 0.42 | 1.49 | 0.44 | 0.78 |
| 99 | 8.65 | Cl 66% | 0.85 | 0.63 | 0.98 | 0.82 |
| 100 | 8.79 | Cl 73% | 1.13 | 0.39 | 0.54 | 0.69 |
| 101 | 8.95 | Cl 76% | 0.80 | 0.46 | 0.65 | 0.64 |
| 102 | 9.00 | Cl 67% | 1.13 | 0.67 | 0.60 | 0.80 |
| 103 | 9.15 | Cl 65% | 0.55 | 0.75 | 0.62 | 0.64 |
| 104 | 9.25 | Cl 68% | 0.83 | 0.61 | 0.53 | 0.65 |
| 105 | 9.43 | Cl 53% | 0.51 | 0.61 | 0.56 | 0.56 |
| 106 | 9.46 | Cl 65% | 0.58 | 0.71 | 0.50 | 0.60 |
| 107 | 9.59 | Cl 67% | 0.57 | 0.45 | 0.51 | 0.51 |
| 108 | 9.66 | Cl 47% | 0.58 | 1.05 | 0.52 | 0.72 |
| 109 | 9.74 | Cl 51% | 0.42 | 0.38 | 0.54 | 0.44 |
| 110 | 9.87 | Co 47% | 0.69 | 0.93 | 0.61 | 0.74 |
| 111 | 9.98 | Cl 49% | 0.46 | 0.80 | 0.53 | 0.60 |
| 112 | 10.10 | Cl 47% | 0.70 | 1.03 | 0.55 | 0.76 |
| 113 | 10.18 | Co 54% | 0.87 | 0.63 | 0.70 | 0.73 |
| 114 | 10.38 | Cl 42% | 0.63 | 0.78 | 0.61 | 0.67 |
| 115 | 10.47 | Co 51% | 0.68 | 0.59 | 0.43 | 0.57 |
| 116 | 10.59 | Co 47% | 1.09 | 0.76 | 1.16 | 1.00 |
| 117 | 10.92 | Cl 46% | 0.37 | 0.46 | 0.48 | 0.44 |
| 118 | 11.54 | Cl 72% | −0.09 | −0.07 | −0.29 | −0.15 |
| 119 | 12.80 | Cl 52% | 0.26 | 0.25 | −0.21 | 0.10 |
| 120 | 13.12 | Cl 59% | −0.06 | 0.03 | −0.13 | −0.05 |

Over the whole mesh, with the branches numbered by frequency at each wave vector:

| Branch | Range (THz) | Mean γ | Its standard deviation | Heat capacity at 300 K (k) | Mostly |
| --- | --- | --- | --- | --- | --- |
| 1 | 0.11 to 0.66 | −4.74 | 2.18 | 0.999 | Cl 69% |
| 2 | 0.16 to 0.96 | 0.06 | 0.79 | 0.999 | Cl 51% |
| 3 | 0.29 to 1.03 | −0.30 | 1.38 | 0.998 | Cl 57% |
| 4 | 0.70 to 1.18 | 0.50 | 1.03 | 0.998 | Cl 56% |
| 5 | 1.06 to 1.24 | 0.58 | 0.37 | 0.997 | Cl 57% |
| 6 | 1.17 to 1.33 | 0.59 | 0.36 | 0.997 | Cl 58% |
| 7 | 1.25 to 1.40 | 0.54 | 0.31 | 0.996 | Cl 58% |
| 8 | 1.35 to 1.53 | 0.63 | 0.28 | 0.996 | Cl 55% |
| 9 | 1.43 to 1.61 | 0.80 | 0.33 | 0.995 | Cl 54% |
| 10 | 1.50 to 1.67 | 0.83 | 0.30 | 0.995 | Cl 56% |
| 11 | 1.58 to 1.73 | 0.85 | 0.25 | 0.994 | Cl 55% |
| 12 | 1.64 to 1.82 | 0.71 | 0.26 | 0.994 | Cl 53% |
| 13 | 1.72 to 1.87 | 0.78 | 0.33 | 0.993 | Cl 51% |
| 14 | 1.78 to 1.93 | 0.78 | 0.30 | 0.993 | Cl 50% |
| 15 | 1.84 to 1.99 | 0.63 | 0.24 | 0.992 | Cl 48% |
| 16 | 1.92 to 2.04 | 0.60 | 0.26 | 0.992 | Cl 48% |
| 17 | 1.98 to 2.11 | 0.54 | 0.22 | 0.991 | Cl 51% |
| 18 | 2.06 to 2.17 | 0.62 | 0.21 | 0.990 | Cl 49% |
| 19 | 2.12 to 2.23 | 0.62 | 0.22 | 0.990 | Cl 53% |
| 20 | 2.19 to 2.28 | 0.52 | 0.23 | 0.989 | Cl 51% |
| 21 | 2.24 to 2.33 | 0.51 | 0.16 | 0.989 | Cl 49% |
| 22 | 2.28 to 2.38 | 0.62 | 0.18 | 0.989 | Cl 53% |
| 23 | 2.33 to 2.42 | 0.68 | 0.19 | 0.988 | Cl 52% |
| 24 | 2.40 to 2.52 | 0.71 | 0.13 | 0.987 | Cl 55% |
| 25 | 2.44 to 2.55 | 0.74 | 0.12 | 0.987 | Cl 57% |
| 26 | 2.50 to 2.60 | 0.69 | 0.12 | 0.986 | Cl 61% |
| 27 | 2.56 to 2.66 | 0.70 | 0.13 | 0.986 | Cl 58% |
| 28 | 2.62 to 2.70 | 0.70 | 0.12 | 0.985 | Cl 56% |
| 29 | 2.66 to 2.78 | 0.72 | 0.11 | 0.984 | Cl 57% |
| 30 | 2.69 to 2.87 | 0.76 | 0.15 | 0.984 | Cl 58% |
| 31 | 2.77 to 2.94 | 0.71 | 0.14 | 0.983 | Cl 59% |
| 32 | 2.85 to 2.95 | 0.74 | 0.16 | 0.982 | Cl 59% |
| 33 | 2.91 to 3.01 | 0.73 | 0.11 | 0.981 | Cl 57% |
| 34 | 2.94 to 3.06 | 0.79 | 0.11 | 0.981 | Cl 62% |
| 35 | 3.00 to 3.10 | 0.81 | 0.14 | 0.980 | Cl 62% |
| 36 | 3.05 to 3.15 | 0.82 | 0.15 | 0.980 | Cl 61% |
| 37 | 3.10 to 3.19 | 0.79 | 0.12 | 0.979 | Cl 59% |
| 38 | 3.14 to 3.26 | 0.76 | 0.10 | 0.978 | Cl 59% |
| 39 | 3.21 to 3.32 | 0.74 | 0.11 | 0.978 | Cl 57% |
| 40 | 3.28 to 3.38 | 0.76 | 0.08 | 0.977 | Cl 58% |
| 41 | 3.33 to 3.42 | 0.72 | 0.09 | 0.976 | Cl 56% |
| 42 | 3.38 to 3.49 | 0.72 | 0.10 | 0.975 | Cl 59% |
| 43 | 3.41 to 3.54 | 0.70 | 0.10 | 0.974 | Cl 61% |
| 44 | 3.50 to 3.61 | 0.63 | 0.09 | 0.974 | Cl 62% |
| 45 | 3.52 to 3.67 | 0.65 | 0.10 | 0.973 | Cl 60% |
| 46 | 3.58 to 3.75 | 0.66 | 0.08 | 0.972 | Cl 59% |
| 47 | 3.67 to 3.83 | 0.66 | 0.12 | 0.971 | Cl 58% |
| 48 | 3.78 to 3.89 | 0.72 | 0.10 | 0.969 | Cl 58% |
| 49 | 3.84 to 3.97 | 0.68 | 0.12 | 0.968 | Cl 59% |
| 50 | 3.90 to 4.02 | 0.68 | 0.11 | 0.967 | Cl 61% |
| 51 | 3.98 to 4.07 | 0.76 | 0.09 | 0.966 | Cl 63% |
| 52 | 4.06 to 4.16 | 0.70 | 0.08 | 0.965 | Cl 63% |
| 53 | 4.13 to 4.23 | 0.70 | 0.09 | 0.964 | Cl 64% |
| 54 | 4.18 to 4.31 | 0.68 | 0.08 | 0.963 | Cl 68% |
| 55 | 4.24 to 4.35 | 0.63 | 0.12 | 0.962 | Cl 65% |
| 56 | 4.28 to 4.41 | 0.54 | 0.09 | 0.961 | Cl 63% |
| 57 | 4.38 to 4.47 | 0.58 | 0.08 | 0.959 | Cl 61% |
| 58 | 4.41 to 4.57 | 0.57 | 0.10 | 0.958 | Cl 58% |
| 59 | 4.58 to 4.65 | 0.52 | 0.08 | 0.956 | Cl 67% |
| 60 | 4.61 to 4.69 | 0.54 | 0.08 | 0.955 | Cl 67% |
| 61 | 4.66 to 4.74 | 0.61 | 0.10 | 0.954 | Cl 70% |
| 62 | 4.71 to 4.83 | 0.65 | 0.17 | 0.953 | Cl 70% |
| 63 | 4.75 to 4.90 | 0.59 | 0.16 | 0.952 | Cl 70% |
| 64 | 4.87 to 4.98 | 0.68 | 0.14 | 0.950 | Cl 72% |
| 65 | 4.94 to 5.05 | 0.67 | 0.12 | 0.949 | Cl 66% |
| 66 | 5.00 to 5.15 | 0.58 | 0.15 | 0.947 | Cl 63% |
| 67 | 5.14 to 5.22 | 0.51 | 0.10 | 0.945 | Cl 53% |
| 68 | 5.21 to 5.36 | 0.66 | 0.10 | 0.942 | Cl 53% |
| 69 | 5.33 to 5.44 | 0.61 | 0.10 | 0.940 | Cl 55% |
| 70 | 5.43 to 5.53 | 0.66 | 0.05 | 0.938 | Cl 51% |
| 71 | 5.64 to 5.78 | 0.95 | 0.10 | 0.933 | Cl 61% |
| 72 | 5.74 to 5.92 | 0.81 | 0.09 | 0.931 | Cl 60% |
| 73 | 5.87 to 6.03 | 1.01 | 0.08 | 0.927 | Cl 70% |
| 74 | 6.05 to 6.10 | 0.75 | 0.06 | 0.925 | Cl 61% |
| 75 | 6.13 to 6.17 | 0.89 | 0.06 | 0.923 | Cl 64% |
| 76 | 6.16 to 6.32 | 0.82 | 0.05 | 0.921 | Cl 74% |
| 77 | 6.26 to 6.41 | 0.86 | 0.09 | 0.918 | Cl 74% |
| 78 | 6.38 to 6.48 | 0.71 | 0.11 | 0.916 | Cl 74% |
| 79 | 6.46 to 6.58 | 0.75 | 0.08 | 0.914 | Cl 76% |
| 80 | 6.51 to 6.72 | 0.84 | 0.06 | 0.911 | Cl 75% |
| 81 | 6.73 to 6.87 | 0.69 | 0.10 | 0.907 | Cl 73% |
| 82 | 6.82 to 7.01 | 0.80 | 0.08 | 0.905 | Cl 74% |
| 83 | 7.11 to 7.24 | 1.03 | 0.08 | 0.898 | Cl 70% |
| 84 | 7.17 to 7.28 | 0.87 | 0.10 | 0.896 | Cl 70% |
| 85 | 7.28 to 7.42 | 1.11 | 0.11 | 0.892 | Cl 71% |
| 86 | 7.40 to 7.52 | 1.06 | 0.13 | 0.889 | Cl 71% |
| 87 | 7.53 to 7.64 | 0.82 | 0.08 | 0.886 | Cl 70% |
| 88 | 7.63 to 7.74 | 0.80 | 0.12 | 0.883 | Cl 70% |
| 89 | 7.68 to 7.81 | 0.76 | 0.06 | 0.881 | Cl 67% |
| 90 | 7.78 to 7.90 | 0.77 | 0.07 | 0.878 | Cl 69% |
| 91 | 7.84 to 7.98 | 0.83 | 0.07 | 0.876 | Cl 71% |
| 92 | 7.91 to 8.03 | 0.77 | 0.08 | 0.875 | Cl 69% |
| 93 | 7.99 to 8.12 | 0.75 | 0.08 | 0.872 | Cl 68% |
| 94 | 8.13 to 8.25 | 0.76 | 0.03 | 0.868 | Cl 70% |
| 95 | 8.30 to 8.39 | 0.67 | 0.05 | 0.864 | Cl 74% |
| 96 | 8.35 to 8.52 | 0.60 | 0.05 | 0.861 | Cl 68% |
| 97 | 8.49 to 8.60 | 0.54 | 0.06 | 0.858 | Cl 70% |
| 98 | 8.59 to 8.65 | 0.77 | 0.05 | 0.855 | Cl 66% |
| 99 | 8.64 to 8.79 | 0.79 | 0.03 | 0.854 | Cl 68% |
| 100 | 8.79 to 8.89 | 0.80 | 0.05 | 0.849 | Cl 72% |
| 101 | 8.92 to 9.07 | 0.70 | 0.06 | 0.845 | Cl 73% |
| 102 | 9.00 to 9.10 | 0.71 | 0.05 | 0.842 | Cl 70% |
| 103 | 9.12 to 9.24 | 0.65 | 0.02 | 0.838 | Cl 65% |
| 104 | 9.22 to 9.35 | 0.62 | 0.04 | 0.835 | Cl 65% |
| 105 | 9.32 to 9.45 | 0.52 | 0.08 | 0.831 | Cl 61% |
| 106 | 9.40 to 9.50 | 0.49 | 0.07 | 0.829 | Cl 64% |
| 107 | 9.55 to 9.71 | 0.59 | 0.05 | 0.824 | Cl 56% |
| 108 | 9.64 to 9.76 | 0.59 | 0.06 | 0.821 | Cl 50% |
| 109 | 9.74 to 9.85 | 0.66 | 0.07 | 0.818 | Cl 49% |
| 110 | 9.84 to 9.97 | 0.67 | 0.05 | 0.815 | Cl 45% |
| 111 | 9.94 to 10.06 | 0.61 | 0.05 | 0.812 | Cl 53% |
| 112 | 10.04 to 10.23 | 0.70 | 0.07 | 0.807 | Cl 42% |
| 113 | 10.18 to 10.35 | 0.73 | 0.05 | 0.803 | Co 45% |
| 114 | 10.36 to 10.51 | 0.69 | 0.06 | 0.797 | Co 48% |
| 115 | 10.46 to 10.62 | 0.65 | 0.08 | 0.793 | Co 47% |
| 116 | 10.59 to 10.85 | 0.91 | 0.07 | 0.787 | Co 44% |
| 117 | 10.90 to 10.99 | 0.47 | 0.04 | 0.780 | Cl 41% |
| 118 | 11.53 to 11.61 | −0.15 | 0.01 | 0.758 | Cl 72% |
| 119 | 12.80 to 12.90 | 0.10 | 0.01 | 0.712 | Cl 51% |
| 120 | 13.12 to 13.20 | −0.04 | 0.01 | 0.700 | Cl 58% |

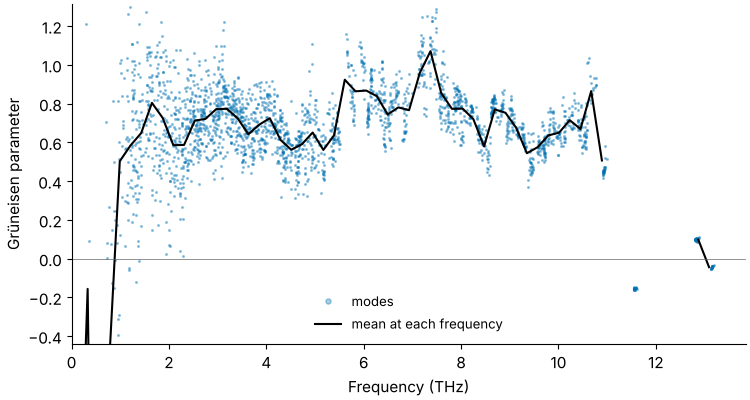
The volume Grüneisen parameters of 2,500 modes of S8 picked at random from the mesh, of which 31 lie outside the plot. A positive one softens as the crystal swells. Modes with a negative one hold 3.1% of the heat capacity at 300 K.

#### Expansion to first order

Warming at a fixed cell builds up a thermal pressure, positive in compression, whose slope with temperature is Σ c·γᵢ/V over the modes, where c is a mode's heat capacity. Letting the cell yield turns that into α = S·Σ c·γ/V. At 300 K, Cv = 2.7791 k per atom and V = 24.150 Å³ per atom, so Cv/V = 1.5888 MPa/K.

| Direction | γ, weighted by heat capacity | Thermal pressure's slope (MPa/K) | α (10⁻⁶/K) |
| --- | --- | --- | --- |
| xx | 0.746 | 1.185 | 20.52 |
| yy | 0.464 | 0.737 | 2.69 |
| zz | 0.665 | 1.056 | 20.96 |
| yz | 0.024 | 0.038 | −7.03 |
| xz | 0.048 | 0.077 | 5.46 |
| xy | 0.008 | 0.013 | 3.26 |

The first three add up to a volume coefficient of 44.2×10⁻⁶/K, and the shears are engineering strains. The tensor's principal values are 1.8, 18.8, 23.6×10⁻⁶/K. Zero-point motion alone swells the static cell by 0.63% in volume. The heat capacity at constant pressure adds T·V·α·C·α, which is 0.0255 k per atom at 300 K.

| T (K) | γ = αBV/Cv | α along a (10⁻⁶/K) | along b | along c | α volume | Volume over the static one (%) | Cp (J/(K mol of atoms)) |
| --- | --- | --- | --- | --- | --- | --- | --- |
| 30 | 0.357 | 11.16 | −7.19 | −0.84 | 4.26 | 0.633 | 3.913 |
| 40 | 0.471 | 12.11 | −6.19 | 1.03 | 8.60 | 0.639 | 5.991 |
| 50 | 0.527 | 12.84 | −4.96 | 2.88 | 12.74 | 0.650 | 7.938 |
| 75 | 0.587 | 14.54 | −1.94 | 6.76 | 21.57 | 0.693 | 12.066 |
| 100 | 0.609 | 16.08 | 0.48 | 9.51 | 28.19 | 0.756 | 15.206 |
| 125 | 0.618 | 17.31 | 2.26 | 11.40 | 32.95 | 0.832 | 17.518 |
| 150 | 0.623 | 18.23 | 3.52 | 12.69 | 36.32 | 0.919 | 19.199 |
| 200 | 0.626 | 19.43 | 5.10 | 14.24 | 40.50 | 1.112 | 21.341 |
| 250 | 0.626 | 20.10 | 5.96 | 15.07 | 42.79 | 1.321 | 22.564 |
| 300 | 0.626 | 20.51 | 6.48 | 15.56 | 44.16 | 1.539 | 23.319 |
| 350 | 0.626 | 20.78 | 6.81 | 15.86 | 45.03 | 1.762 | 23.818 |
| 400 | 0.626 | 20.95 | 7.03 | 16.07 | 45.61 | 1.989 | 24.168 |
| 450 | 0.626 | 21.08 | 7.19 | 16.21 | 46.02 | 2.218 | 24.427 |
| 500 | 0.626 | 21.17 | 7.30 | 16.31 | 46.32 | 2.449 | 24.628 |
| 600 | 0.626 | 21.29 | 7.45 | 16.45 | 46.71 | 2.914 | 24.921 |
| 700 | 0.626 | 21.37 | 7.54 | 16.53 | 46.95 | 3.382 | 25.132 |
| 800 | 0.626 | 21.41 | 7.60 | 16.59 | 47.11 | 3.853 | 25.299 |
| 900 | 0.626 | 21.45 | 7.64 | 16.63 | 47.22 | 4.324 | 25.439 |
| 1000 | 0.626 | 21.47 | 7.67 | 16.65 | 47.30 | 4.797 | 25.563 |

Under 30 K the mesh is too coarse for the few modes that count.

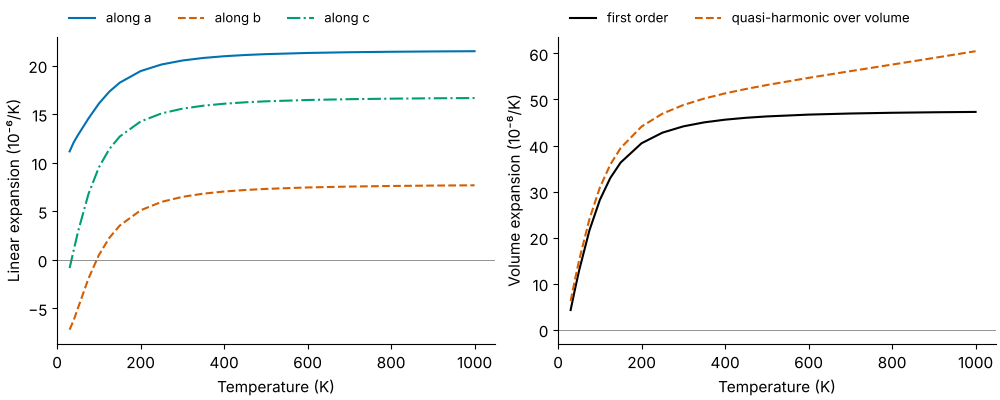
The coefficients of thermal expansion of S8, along the conventional cell's axes to first order (left) and of its volume (right). The quasi-harmonic curve ends where its least free energy leaves the volumes in the fit, or at 1,000 K.

#### The quasi-harmonic approximation over volume

At each of these volumes the cell's shape and the atoms were relaxed in the static potential, and the phonons were calculated again. Energies are in meV per atom, the static one being measured from the static minimum.

| Change (%) | Volume (Å³/atom) | Static energy | Static pressure (GPa) | Lowest mode (THz) | Mean (THz) | Phonons' free energy at 0 K | 300 K | 600 K | 900 K | In the fit |
| --- | --- | --- | --- | --- | --- | --- | --- | --- | --- | --- |
| −3.5 | 23.305 | 2.21 | 0.866 | 0.11 | 5.475 | 33.96 | −22.22 | −156.77 | −330.85 | yes |
| −2.0 | 23.667 | 0.70 | 0.476 | 0.11 | 5.419 | 33.62 | −23.16 | −158.56 | −333.50 | yes |
| −1.0 | 23.908 | 0.17 | 0.232 | 0.12 | 5.383 | 33.40 | −23.70 | −159.58 | −335.02 | yes |
| 0.0 | 24.150 | 0.00 | 0.000 | 0.12 | 5.348 | 33.18 | −24.22 | −160.57 | −336.49 | yes |
| 1.0 | 24.391 | 0.17 | −0.219 | 0.12 | 5.314 | 32.97 | −24.74 | −161.54 | −337.93 | yes |
| 2.0 | 24.633 | 0.66 | −0.427 | 0.12 | 5.281 | 32.76 | −25.26 | −162.54 | −339.42 | yes |
| 3.5 | 24.995 | 1.95 | −0.715 | 0.12 | 5.232 | 32.45 | −26.04 | −164.03 | −341.62 | yes |
| 5.0 | 25.357 | 3.87 | −0.978 | 0.12 | 5.184 | 32.16 | −26.82 | −165.51 | −343.83 | yes |
| 7.0 | 25.840 | 7.30 | −1.293 | 0.11 | 5.124 | 31.79 | −27.85 | −167.47 | −346.74 | yes |
| 9.5 | 26.444 | 12.84 | −1.634 | 0.11 | 5.050 | 31.33 | −29.19 | −170.04 | −350.56 | yes |

The static energy is fitted by a third-order Birch–Murnaghan curve, which gives the calculated pressures within 0.01 GPa, and the phonons' free energy by a parabola, which misses it at 300 K by at most 0.067 meV per atom. Their sum F is least at the equilibrium volume. There B = V·∂²F/∂V², α = (∂s/∂V)/B with s the entropy, and Cp = Cv + T·V·B·α².

| T (K) | Volume (Å³/atom) | B (GPa) | α volume (10⁻⁶/K) | The same to first order | Cp (J/(K mol of atoms)) |
| --- | --- | --- | --- | --- | --- |
| 0 | 24.3013 | 22.1 | 0.0 | 0.0 | 0.000 |
| 50 | 24.3076 | 22.0 | 14.9 | 12.7 | 7.976 |
| 75 | 24.3194 | 22.0 | 24.0 | 21.6 | 12.114 |
| 100 | 24.3367 | 21.9 | 30.9 | 28.2 | 15.259 |
| 125 | 24.3571 | 21.8 | 35.9 | 32.9 | 17.571 |
| 150 | 24.3798 | 21.7 | 39.5 | 36.3 | 19.250 |
| 200 | 24.4309 | 21.5 | 44.1 | 40.5 | 21.388 |
| 250 | 24.4866 | 21.2 | 46.9 | 42.8 | 22.608 |
| 300 | 24.5454 | 21.0 | 48.8 | 44.2 | 23.362 |
| 350 | 24.6067 | 20.8 | 50.2 | 45.0 | 23.863 |
| 400 | 24.6695 | 20.5 | 51.3 | 45.6 | 24.217 |
| 450 | 24.7330 | 20.3 | 52.3 | 46.0 | 24.481 |
| 500 | 24.7982 | 20.1 | 53.1 | 46.3 | 24.687 |
| 600 | 24.9324 | 19.6 | 54.7 | 46.7 | 24.998 |
| 700 | 25.0713 | 19.1 | 56.2 | 47.0 | 25.233 |
| 800 | 25.2142 | 18.6 | 57.6 | 47.1 | 25.429 |
| 900 | 25.3617 | 18.2 | 59.0 | 47.2 | 25.604 |
| 1000 | 25.5132 | 17.7 | 60.5 | 47.3 | 25.769 |

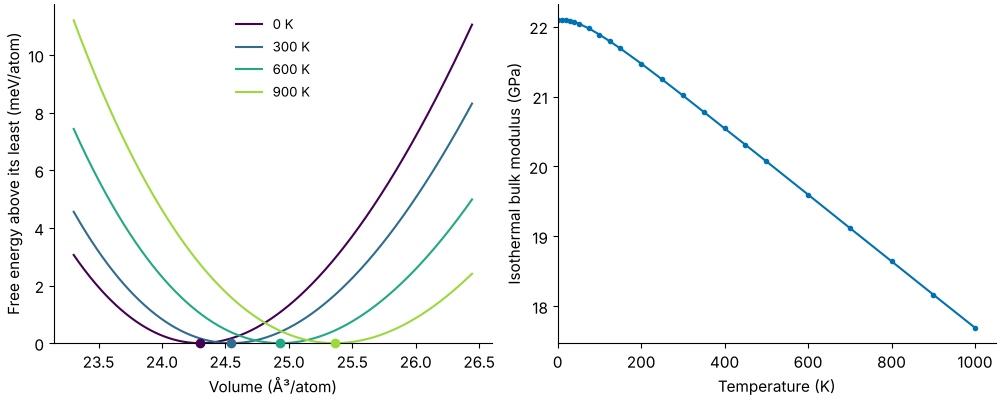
The fitted quasi-harmonic free energy of S8 against volume, each curve measured from its own lowest value, with a dot on each minimum that lies inside the range (left). The bulk modulus is the curvature at the minimum (right).

#### Error bars

The first-order calculation was repeated with a supercell of 760 atoms, a mesh of 6×6×6 and strains of ±1.0%. Its lowest mode is 0.16 THz. At 300 K the two runs give the following.

| Run | α along a (10⁻⁶/K) | along b | along c | α volume | γ = αBV/Cv | Static B (GPa) | Cp (J/(K mol of atoms)) | Entropy (J/(K mol of atoms)) |
| --- | --- | --- | --- | --- | --- | --- | --- | --- |
| Main | 20.51 | 6.48 | 15.56 | 44.16 | 0.63 | 22.54 | 23.32 | 34.69 |
| Repeated | 18.16 | 9.22 | 16.68 | 45.58 | 0.65 | 22.50 | 23.32 | 34.69 |

The fit over volume was repeated without an outer volume.

| Fit | B (GPa) | α volume (10⁻⁶/K) |
| --- | --- | --- |
| All volumes | 21.01 | 48.80 |
| Without the smallest | 20.86 | 47.98 |
| Without the largest | 21.28 | 47.93 |

| Value | Source | Arithmetic | Change |
| --- | --- | --- | --- |
| Volume expansion, first order (10⁻⁶/K) | supercell, mesh and strain | 45.58 − 44.16 | 1.42 |
| Volume expansion, first order (10⁻⁶/K) | the two theories | 48.80 − 44.16 | 4.64 |
| Volume expansion, quasi-harmonic over volume (10⁻⁶/K) | the two theories | 44.16 − 48.80 | −4.64 |
| Volume expansion, quasi-harmonic over volume (10⁻⁶/K) | the fit's range | 47.93 − 48.80 | −0.87 |
| Grüneisen parameter, αBV/Cv | supercell, mesh and strain | 0.65 − 0.63 | 0.02 |
| Grüneisen parameter, αBV/Cv | the two theories | 4.64 × 0.0142, which is BV/Cv in 10⁶ K | 0.07 |
| Cp (J/(K mol of atoms)) | supercell, mesh and strain | 23.32 − 23.32 | 0.00 |
| Cp (J/(K mol of atoms)) | the expansion's bar | 2 × 4.85/44.16 × 0.21, which is Cp − Cv | 0.05 |
| Vibrational entropy (J/(K mol of atoms)) | supercell, mesh and strain | 34.69 − 34.69 | 0.00 |
| Static bulk modulus (GPa) | supercell, mesh and strain | 22.50 − 22.54 | −0.04 |
| Bulk modulus, quasi-harmonic over volume (GPa) | the fit's range | 21.28 − 21.01 | 0.27 |

A value's bar is the root of the sum of the squares of its changes, and at least one in the last place that is printed.

### The polymorph's values

| At 300 K | Value | Error bar | The bar covers |
| --- | --- | --- | --- |
| Volume expansion, first order (10⁻⁶/K) | 44.2 | ±4.9 | supercell, mesh and strain; the two theories |
| Volume expansion, quasi-harmonic over volume (10⁻⁶/K) | 48.8 | ±4.7 | the two theories; the fit's range |
| Grüneisen parameter, αBV/Cv | 0.63 | ±0.07 | supercell, mesh and strain; the two theories |
| Cp (J/(K mol of atoms)) | 23.32 | ±0.05 | supercell, mesh and strain; the expansion's bar |
| Vibrational entropy (J/(K mol of atoms)) | 34.69 | ±0.01 | supercell, mesh and strain |
| Static bulk modulus (GPa) | 22.5 | ±0.1 | supercell, mesh and strain |
| Bulk modulus, quasi-harmonic over volume (GPa) | 21.0 | ±0.3 | the fit's range |
| Cp (J/(g K)) | 0.485 | ±0.001 | supercell, mesh and strain; the expansion's bar |
| Debye temperature of the hot limit, from the mean square frequency (K) | 381 | not calculated | nothing |

The linear expansion of S8 at 300 K, to first order and in 10⁻⁶/K, is:

| Run | Along a | Along b | Along c | Least principal value | Middle | Greatest |
| --- | --- | --- | --- | --- | --- | --- |
| Main | 20.5 | 6.5 | 15.6 | 1.8 | 18.8 | 23.6 |
| Repeated with other settings | 18.2 | 9.2 | 16.7 | 4.8 | 18.2 | 22.6 |

As a test, six supercells were drawn from the harmonic phonons' own distribution of displacements, with zero-point motion. This is the rms force that the harmonic constants miss in them, as a share of the whole, at the first of 100, 300 and 600 K where it passes 40%. The test's supercell is smaller than the phonons', and has harmonic constants of its own. A large share need not shift an element's mean frequency much.

| T (K) | All atoms of S8 | Cl | Co | Ga |
| --- | --- | --- | --- | --- |
| 300 | 36% | 40% | 25% | 35% |
| 600 | 45% | 51% | 31% | 44% |

No bar covers anharmonicity beyond the quasi-harmonic level or the functional's error. The potential has no spins, so magnetic order, its heat capacity and its coupling to the lattice are left out. In S8 45% of the rms force at 600 K isn't harmonic, so its values at that temperature and above are rough. For Cl in S8 40% of the rms force isn't harmonic at 300 K, so that element's motion is rough from there. No separate long-range electric term is added to the phonons, so the splitting of longitudinal from transverse optical modes is missing at Γ and rough near it. Values above room temperature assume that the phase survives.

## Inelastic neutron scattering of polymorph S8

The phonons here are calculated in the learned interatomic potential that was used for the structure search.

A neutron that creates a phonon loses that phonon's energy, so the scattering at each momentum transfer Q maps the spectrum. For one mode of angular frequency ω and eigenvector e, the strength is |Σ b·exp(−Q·U·Q/2)·(Q·e)/√m|²·(n + 1)·ħ/(2ω). Σ runs over the primitive cell's N atoms, b is the natural element's coherent scattering length in pymatgen's table, U the atom's mean square displacement, m its mass and n the mode's occupation. The dynamical matrix is taken at Q with the atoms' positions in its phases, so e already holds the phase factor through which the atoms interfere. S(Q, E) is the sum of the strengths in an energy bin, averaged over the directions of Q, and divided by N and by the bin's width. Modes under 0.1 THz are left out.

Polymorph S8's values are those of ordering S8 (P1, 40 atoms) alone. It stands for 100% of the weight at 300 K, which is its own and that of any other orderings that weren't calculated and are assigned to it. It is periodic, so disorder among the sites isn't included.

### Polymorph S8

The phonons are the learned potential's, from a supercell of 1800 atoms. In each of 40 shells of Q, 0.25 1/Å thick, 100 vectors were drawn at random. The table gives S(Q, E) in thousandths of fm² per meV and atom, averaged over ranges of Q in 1/Å. Empty rows are skipped. Below the optical modes the scattering comes from few of the vectors, and is the least sure. Warming fills the low modes, but its thermal factor also weakens every one-phonon line, so the warm spectrum can lie under the cold one at high energies.

| Energy (meV) | 20 K, Q 0 to 2 | 20 K, Q 2 to 4 | 20 K, Q 4 to 6 | 20 K, Q 6 to 8 | 20 K, Q 8 to 10 | 300 K, Q 2 to 10 |
| --- | --- | --- | --- | --- | --- | --- |
| 0.0 to 1.4 | 1.5 | 34.4 | 44.6 | 170.5 | 139.3 | 483.0 |
| 1.4 to 2.8 | 17.0 | 136.4 | 299.7 | 503.1 | 715.7 | 923.4 |
| 2.8 to 4.3 | 11.2 | 135.0 | 282.2 | 492.1 | 738.3 | 972.6 |
| 4.3 to 5.7 | 13.6 | 161.9 | 358.3 | 621.6 | 933.0 | 990.0 |
| 5.7 to 7.1 | 12.8 | 127.1 | 305.8 | 538.0 | 801.0 | 704.3 |
| 7.1 to 8.5 | 12.3 | 131.9 | 322.1 | 556.7 | 799.9 | 636.4 |
| 8.5 to 9.9 | 11.4 | 127.5 | 291.3 | 522.9 | 782.3 | 522.8 |
| 9.9 to 11.4 | 12.1 | 113.5 | 281.3 | 477.3 | 725.1 | 424.2 |
| 11.4 to 12.8 | 11.4 | 104.1 | 249.9 | 430.5 | 635.9 | 349.7 |
| 12.8 to 14.2 | 11.2 | 91.1 | 222.7 | 411.6 | 572.6 | 302.4 |
| 14.2 to 15.6 | 9.4 | 75.1 | 176.5 | 314.8 | 464.7 | 223.5 |
| 15.6 to 17.0 | 8.0 | 62.5 | 153.1 | 260.7 | 383.9 | 174.3 |
| 17.0 to 18.5 | 9.2 | 68.9 | 161.3 | 289.1 | 415.7 | 178.8 |
| 18.5 to 19.9 | 7.5 | 55.6 | 140.9 | 247.0 | 370.1 | 157.8 |
| 19.9 to 21.3 | 6.0 | 41.4 | 102.6 | 186.8 | 268.4 | 114.3 |
| 21.3 to 22.7 | 4.0 | 33.3 | 79.0 | 145.1 | 212.9 | 90.0 |
| 22.7 to 24.1 | 2.6 | 19.5 | 49.2 | 82.7 | 120.6 | 52.5 |
| 24.1 to 25.6 | 4.1 | 27.1 | 70.4 | 125.3 | 189.5 | 75.3 |
| 25.6 to 27.0 | 4.7 | 28.9 | 75.3 | 136.4 | 194.3 | 76.5 |
| 27.0 to 28.4 | 4.1 | 22.3 | 62.9 | 110.8 | 158.6 | 60.9 |
| 28.4 to 29.8 | 2.5 | 13.4 | 36.8 | 68.9 | 92.1 | 36.3 |
| 29.8 to 31.2 | 3.9 | 19.8 | 54.3 | 100.4 | 138.5 | 50.9 |
| 31.2 to 32.6 | 5.1 | 26.2 | 67.9 | 125.6 | 186.8 | 62.5 |
| 32.6 to 34.1 | 4.5 | 22.9 | 64.9 | 114.3 | 158.1 | 55.8 |
| 34.1 to 35.5 | 3.8 | 17.5 | 49.7 | 85.3 | 124.1 | 41.3 |
| 35.5 to 36.9 | 3.8 | 17.4 | 48.1 | 83.2 | 123.4 | 39.8 |
| 36.9 to 38.3 | 3.5 | 17.1 | 49.0 | 84.9 | 121.9 | 39.6 |
| 38.3 to 39.7 | 3.1 | 15.3 | 40.1 | 74.2 | 100.3 | 31.1 |
| 39.7 to 41.2 | 3.1 | 13.1 | 37.3 | 65.2 | 89.5 | 29.0 |
| 41.2 to 42.6 | 1.9 | 8.5 | 26.3 | 44.7 | 63.9 | 20.0 |
| 42.6 to 44.0 | 1.2 | 5.1 | 14.3 | 26.5 | 37.9 | 11.2 |
| 44.0 to 45.4 | 1.3 | 4.5 | 14.2 | 25.0 | 36.1 | 11.4 |
| 45.4 to 46.8 | 0.0 | 0.1 | 0.1 | 0.1 | 0.4 | 0.1 |
| 46.8 to 48.3 | 0.9 | 4.4 | 13.3 | 21.1 | 30.1 | 7.3 |
| 52.5 to 53.9 | 0.7 | 2.8 | 9.0 | 13.4 | 16.9 | 3.6 |
| 53.9 to 55.4 | 0.7 | 3.3 | 10.3 | 15.6 | 22.8 | 5.2 |

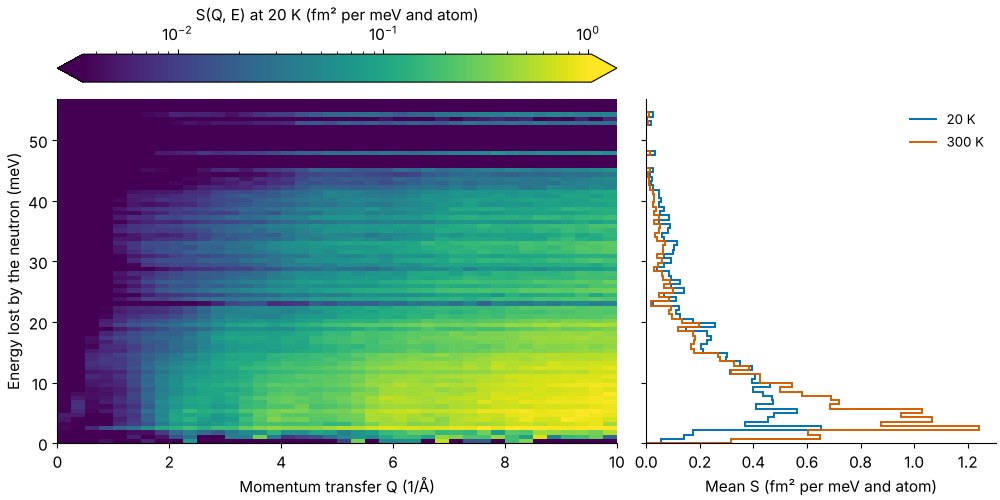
The coherent one-phonon scattering by a powder of S8 at 20 K (left, on a logarithmic scale), and its mean over Q from 2 to 10 1/Å at two temperatures (right). The speckle comes from sampling 100 vectors in each shell of Q.

These are the peaks of the mean spectrum at 20 K. A peak is a bin, 0.71 meV wide, that stands over three combined standard errors above the dip between it and any higher one. The search starts after the first bin that lies wholly above 0.1 THz, and at most the ten highest are listed.

| Energy (meV) | THz | S (fm² per meV and atom) | Standard error of S over ten batches of directions |
| --- | --- | --- | --- |
| 2.5 | 0.60 | 0.6528 | ±0.0066 |
| 5.3 | 1.29 | 0.5614 | ±0.0052 |
| 6.7 | 1.63 | 0.4749 | ±0.0100 |
| 9.6 | 2.32 | 0.4618 | ±0.0040 |
| 12.4 | 3.00 | 0.3960 | ±0.0040 |
| 17.4 | 4.20 | 0.2422 | ±0.0027 |
| 19.5 | 4.72 | 0.2570 | ±0.0044 |
| 22.4 | 5.41 | 0.1227 | ±0.0023 |
| 25.2 | 6.09 | 0.1400 | ±0.0027 |
| 26.6 | 6.44 | 0.1252 | ±0.0025 |

### Limits

As a test, six supercells were drawn from the harmonic phonons' own distribution of displacements, with zero-point motion. This is the rms force that the harmonic constants miss in them, as a share of the whole, at the first of 100, 300 and 600 K where it passes 40%. The test's supercell is smaller than the phonons', and has harmonic constants of its own. A large share need not shift an element's mean frequency much.

| T (K) | All atoms of S8 | Cl | Co | Ga |
| --- | --- | --- | --- | --- |
| 300 | 36% | 40% | 25% | 35% |
| 600 | 45% | 51% | 31% | 44% |

The bars cover the sampling alone. Incoherent scattering, absorption, scattering by several phonons and the modes' widths are left out, as is which Q and E an instrument can reach. In S8 45% of the rms force at 600 K isn't harmonic, so its values at that temperature and above are rough. For Cl in S8 40% of the rms force isn't harmonic at 300 K, so that element's motion is rough from there. No separate long-range electric term is added to the phonons, so the splitting of longitudinal from transverse optical modes is missing at Γ and rough near it. The potential has no spins, and magnetic scattering is left out.

## Powder patterns and thermal motion of polymorph S8

DFT here is VASP in r²SCAN+rVV10.

The phonons here are calculated in the learned interatomic potential that was used for the structure search.

A powder pattern is how a laboratory would recognise the phase. The lines' places follow from the cell by Bragg's law, λ = 2d sin θ, and their strengths from the structure factor F = Σ f·exp(−2π² g·U·g)·exp(2πi g·r), summed over the atoms. Here g is the reciprocal vector of length 1/d, r an atom's place, U its tensor of mean square displacements, and f its scattering strength. For X-rays f starts at the atomic number and falls with sin θ/λ, and for neutrons it's a fixed length, which doesn't grow with the atomic number. Both come from standard tables for neutral, natural atoms. The wavelength is set to λ = 1.5406 Å (copper Kα₁) throughout.

Polymorph S8's values are those of ordering S8 (P1, 40 atoms) alone. It stands for 100% of the weight at 300 K, which is its own and that of any other orderings that weren't calculated and are assigned to it. It is periodic, so disorder among the sites isn't included.

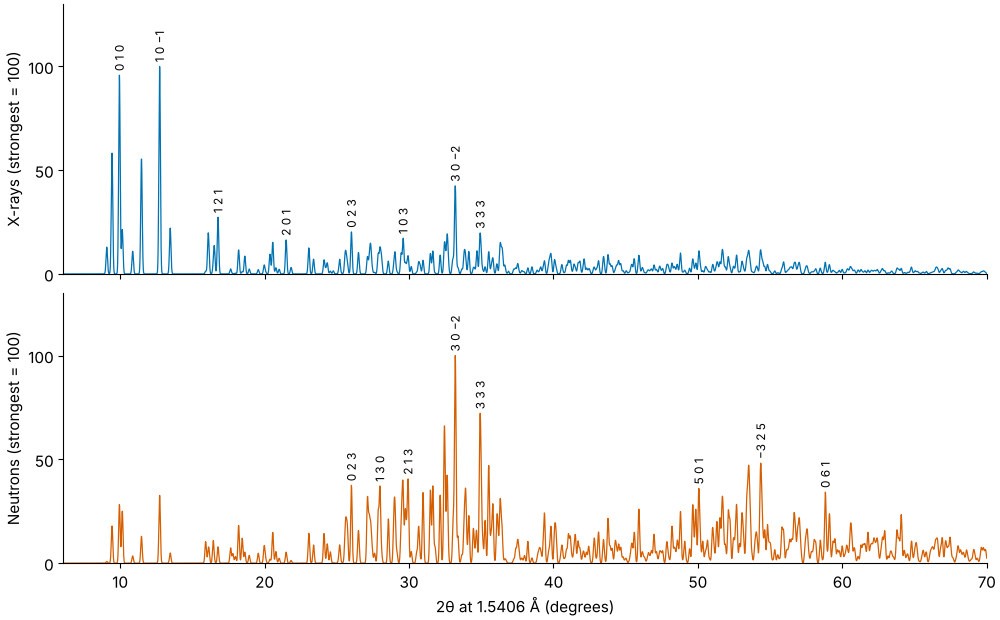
The calculated powder pattern of S8, for X-rays (top) and neutrons (bottom). Lines are given a full width of 0.12°, and some strong peaks are labelled, in the conventional cell of S8, by the reflection that adds the most at their top.

### Polymorph S8

DFT's static cell, in P1, has a = 10.106, b = 10.669 and c = 10.841 Å, with α = 63.3°, β = 82.8° and γ = 67.4°. The thermal strain comes from the learned potential's phonons in twelve strained cells. To first order it is the elastic compliance times Σ E·γ/V, where E is a mode's energy with its zero-point part, γ its Grüneisen tensor and V the volume. At 300 K that gives 0.68%, 0.28% and 0.54% along a, b and c. The cell then has a = 10.175, b = 10.698 and c = 10.900 Å, with α = 63.5°, β = 82.7° and γ = 67.2°, which is 1.5% larger in volume. The fractional coordinates are left as DFT's.

#### Thermal motion

An atom of mass m has U = Σ E·e·e*/(m·ω²), averaged over the mesh's wave vectors and summed over the branches, where E is a mode's energy with its zero-point part and e the atom's part of its eigenvector. These come from the learned potential's harmonic phonons, on a mesh of 8×8×8. A finite mesh misses a little of the longest waves' motion. At 300 K the distinct sites have the following, in Å², with B = 8π²U for the mean.

| Element and Wyckoff letter | x | y | z | Least U | Middle | Greatest | Mean U | B |
| --- | --- | --- | --- | --- | --- | --- | --- | --- |
| Cl a | 0.0573 | 0.3584 | 0.9121 | 0.0176 | 0.0323 | 0.0504 | 0.0334 | 2.64 |
| Cl a | 0.0915 | 0.9425 | 0.9230 | 0.0158 | 0.0231 | 0.0345 | 0.0245 | 1.93 |
| Cl a | 0.9943 | 0.6557 | 0.0472 | 0.0126 | 0.0222 | 0.0252 | 0.0200 | 1.58 |
| Cl a | 0.1726 | 0.0130 | 0.2043 | 0.0121 | 0.0169 | 0.0216 | 0.0168 | 1.33 |
| Cl a | 0.4136 | 0.5125 | 0.0748 | 0.0185 | 0.0229 | 0.0539 | 0.0318 | 2.51 |
| Cl a | 0.7216 | 0.7570 | 0.5768 | 0.0129 | 0.0166 | 0.0278 | 0.0191 | 1.51 |
| Cl a | 0.5381 | 0.5205 | 0.7366 | 0.0145 | 0.0175 | 0.0505 | 0.0275 | 2.17 |
| Cl a | 0.1761 | 0.6499 | 0.2988 | 0.0131 | 0.0295 | 0.0342 | 0.0256 | 2.02 |
| Cl a | 0.8590 | 0.3187 | 0.2317 | 0.0213 | 0.0267 | 0.0417 | 0.0299 | 2.36 |
| Cl a | 0.7367 | 0.8786 | 0.1674 | 0.0144 | 0.0193 | 0.0310 | 0.0216 | 1.70 |
| Cl a | 0.2054 | 0.3211 | 0.2193 | 0.0120 | 0.0188 | 0.0445 | 0.0251 | 1.98 |
| Cl a | 0.5436 | 0.4488 | 0.4039 | 0.0151 | 0.0168 | 0.0435 | 0.0251 | 1.98 |
| Cl a | 0.7528 | 0.2292 | 0.0024 | 0.0135 | 0.0211 | 0.0393 | 0.0246 | 1.95 |
| Cl a | 0.8550 | 0.4114 | 0.5942 | 0.0124 | 0.0375 | 0.3217 | 0.1238 | 9.78 |
| Cl a | 0.1150 | 0.7332 | 0.7451 | 0.0136 | 0.0173 | 0.0387 | 0.0232 | 1.83 |
| Cl a | 0.4633 | 0.8278 | 0.0542 | 0.0121 | 0.0178 | 0.0550 | 0.0283 | 2.23 |
| Cl a | 0.4124 | 0.8536 | 0.7525 | 0.0129 | 0.0172 | 0.0281 | 0.0194 | 1.53 |
| Cl a | 0.3041 | 0.4566 | 0.6327 | 0.0130 | 0.0173 | 0.0215 | 0.0173 | 1.36 |
| Cl a | 0.0518 | 0.1168 | 0.5547 | 0.0134 | 0.0176 | 0.0455 | 0.0255 | 2.01 |
| Cl a | 0.4378 | 0.1692 | 0.0195 | 0.0135 | 0.0213 | 0.0336 | 0.0228 | 1.80 |
| Cl a | 0.9341 | 0.9282 | 0.4311 | 0.0109 | 0.0168 | 0.0357 | 0.0211 | 1.67 |
| Cl a | 0.7339 | 0.6184 | 0.9286 | 0.0145 | 0.0154 | 0.0402 | 0.0234 | 1.84 |
| Cl a | 0.3174 | 0.2197 | 0.5289 | 0.0114 | 0.0190 | 0.0365 | 0.0223 | 1.76 |
| Cl a | 0.5893 | 0.1296 | 0.3441 | 0.0142 | 0.0168 | 0.0214 | 0.0175 | 1.38 |
| Co a | 0.3401 | 0.8865 | 0.3878 | 0.0082 | 0.0090 | 0.0100 | 0.0091 | 0.72 |
| Co a | 0.7028 | 0.0513 | 0.7405 | 0.0088 | 0.0091 | 0.0100 | 0.0093 | 0.73 |
| Co a | 0.1974 | 0.6944 | 0.0741 | 0.0131 | 0.0236 | 0.0377 | 0.0248 | 1.96 |
| Co a | 0.6056 | 0.4789 | 0.9460 | 0.0143 | 0.0191 | 0.0274 | 0.0203 | 1.60 |
| Ga a | 0.6600 | 0.0981 | 0.9316 | 0.0101 | 0.0157 | 0.0224 | 0.0161 | 1.27 |
| Ga a | 0.3658 | 0.0913 | 0.3896 | 0.0093 | 0.0139 | 0.0234 | 0.0155 | 1.23 |
| Ga a | 0.3521 | 0.6530 | 0.4215 | 0.0095 | 0.0149 | 0.0231 | 0.0159 | 1.25 |
| Ga a | 0.7347 | 0.9862 | 0.5601 | 0.0101 | 0.0135 | 0.0191 | 0.0142 | 1.12 |
| Ga a | 0.5022 | 0.9074 | 0.2175 | 0.0095 | 0.0197 | 0.0252 | 0.0181 | 1.43 |
| Ga a | 0.8212 | 0.2087 | 0.6418 | 0.0107 | 0.0189 | 0.0438 | 0.0245 | 1.93 |
| Ga a | 0.5965 | 0.8770 | 0.8501 | 0.0102 | 0.0145 | 0.0188 | 0.0145 | 1.14 |
| Ga a | 0.1490 | 0.8976 | 0.5254 | 0.0092 | 0.0183 | 0.0212 | 0.0162 | 1.28 |
| Ga a | 0.0560 | 0.2645 | 0.1315 | 0.0125 | 0.0203 | 0.0236 | 0.0188 | 1.49 |
| Ga a | 0.4894 | 0.7679 | 0.5756 | 0.0105 | 0.0145 | 0.0225 | 0.0158 | 1.25 |
| Ga a | 0.4998 | 0.2526 | 0.6173 | 0.0105 | 0.0158 | 0.0209 | 0.0157 | 1.24 |
| Ga a | 0.9248 | 0.8779 | 0.8436 | 0.0098 | 0.0165 | 0.0199 | 0.0154 | 1.22 |

| T (K) | Mean U of Cl | Mean U of Co | Mean U of Ga |
| --- | --- | --- | --- |
| 0 | 0.0041 | 0.0022 | 0.0023 |
| 100 | 0.0102 | 0.0058 | 0.0060 |
| 200 | 0.0189 | 0.0107 | 0.0113 |
| 300 | 0.0279 | 0.0159 | 0.0167 |
| 400 | 0.0370 | 0.0210 | 0.0222 |
| 600 | 0.0552 | 0.0314 | 0.0332 |
| 900 | 0.0827 | 0.0470 | 0.0497 |

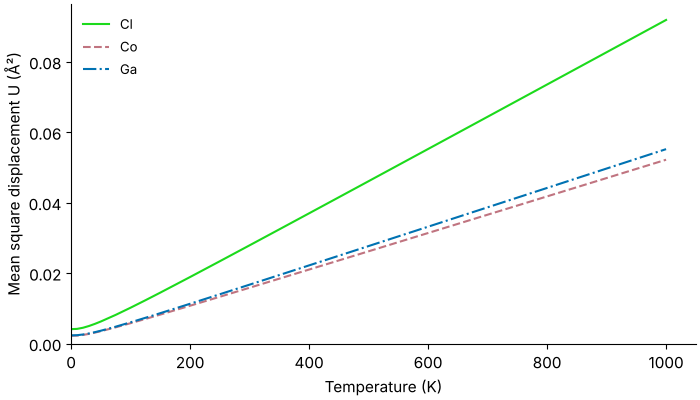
The harmonic mean square displacement along one direction in S8, averaged over directions and over each element's atoms. What remains at 0 K is zero-point motion.

#### The strongest X-ray line, worked through

For 1 0 −1, d = 6.9472 Å, so 2θ = 12.73° and sin θ/λ = 0.0720 per Å. Each element's sum is over its atoms in the calculated cell of 40, and holds their phases and thermal factors.

| Element | f (electrons) | Sum, real part | Imaginary part |
| --- | --- | --- | --- |
| Cl | 16.02 | −0.710 | −0.199 |
| Co | 25.71 | 2.093 | −0.673 |
| Ga | 29.68 | 5.005 | −1.636 |

Adding f times each sum gives |F| = 203.1 electrons. The line's strength is |F|² times the number of equivalent reflections, 2, times the Lorentz and polarisation factor (1 + cos²2θ)/(sin²θ·cos θ) = 159.7. Neutrons have the same form without the factor 1 + cos²2θ.

#### Lines

From 2θ = 3.1° to 70°, 704 distinct reflections reach 1% of the strongest for X-rays or for neutrons. These are the 150 strongest. Reflections that overlap are listed apart.

| h k l | d (Å) | 2θ (°) | Equivalents | X-ray F (electrons) | X-ray strength (strongest = 100) | Neutron F (fm) | Neutron strength (strongest = 100) |
| --- | --- | --- | --- | --- | --- | --- | --- |
| 0 0 1 | 9.7403 | 9.07 | 2 | 51.8 | 12.9 | 4.2 | 1.4 |
| 1 0 0 | 9.3659 | 9.44 | 2 | 114.4 | 58.2 | 21.0 | 31.5 |
| 0 1 0 | 8.8851 | 9.95 | 2 | 154.9 | 95.8 | 27.8 | 49.7 |
| 0 1 1 | 8.7115 | 10.15 | 2 | 74.5 | 21.3 | 26.7 | 44.0 |
| 1 1 1 | 7.7058 | 11.47 | 2 | 136.0 | 55.4 | 21.7 | 22.7 |
| 1 0 −1 | 6.9472 | 12.73 | 2 | 203.1 | 100.0 | 38.2 | 57.4 |
| 1 0 1 | 6.5709 | 13.46 | 2 | 101.0 | 22.1 | 15.6 | 8.6 |
| −1 1 1 | 5.5631 | 15.92 | 2 | 28.9 | 1.3 | 26.8 | 18.2 |
| 1 −1 0 | 5.5028 | 16.09 | 2 | 107.7 | 17.5 | 16.5 | 6.7 |
| 1 1 −1 | 5.3869 | 16.44 | 2 | 42.4 | 2.6 | 27.9 | 18.5 |
| 0 1 2 | 5.3631 | 16.52 | 2 | 94.3 | 12.7 | 8.1 | 1.6 |
| 1 2 1 | 5.2811 | 16.77 | 2 | 140.6 | 27.3 | 24.6 | 13.8 |
| 1 1 2 | 5.0219 | 17.65 | 2 | 44.2 | 2.4 | 24.9 | 12.9 |
| 0 0 2 | 4.8702 | 18.20 | 2 | 99.5 | 11.6 | 40.5 | 31.9 |
| 2 1 1 | 4.8055 | 18.45 | 2 | 31.7 | 1.1 | 33.4 | 21.1 |
| 0 2 0 | 4.4425 | 19.97 | 2 | 65.4 | 4.1 | 29.4 | 14.1 |
| 2 0 −1 | 4.3154 | 20.56 | 2 | 128.2 | 14.9 | 40.9 | 25.7 |
| 2 0 1 | 4.1316 | 21.49 | 2 | 139.4 | 16.1 | 24.2 | 8.3 |
| 2 1 2 | 3.8537 | 23.06 | 2 | 123.1 | 10.8 | 33.2 | 13.5 |
| −1 2 1 | 3.8003 | 23.39 | 2 | 101.1 | 7.1 | 35.8 | 15.4 |
| 1 2 −1 | 3.6877 | 24.11 | 2 | 101.2 | 6.7 | 47.1 | 25.0 |
| 1 3 1 | 3.5310 | 25.20 | 2 | 101.5 | 6.1 | 36.4 | 13.7 |
| 1 2 3 | 3.4816 | 25.56 | 2 | 109.6 | 6.9 | 40.3 | 16.4 |
| 1 3 2 | 3.4720 | 25.64 | 2 | 112.1 | 7.2 | 49.5 | 24.5 |
| 1 1 3 | 3.4598 | 25.73 | 2 | 94.9 | 5.1 | 52.5 | 27.5 |
| 0 2 3 | 3.4230 | 26.01 | 2 | 190.7 | 20.2 | 82.2 | 65.9 |
| 3 1 0 | 3.3634 | 26.48 | 2 | 93.3 | 4.7 | 40.3 | 15.3 |
| 3 1 1 | 3.2868 | 27.11 | 2 | 96.2 | 4.7 | 41.0 | 15.2 |
| 2 0 2 | 3.2854 | 27.12 | 2 | 18.4 | 0.2 | 51.7 | 24.1 |
| 2 3 2 | 3.2840 | 27.13 | 2 | 81.3 | 3.4 | 40.8 | 15.0 |
| −2 1 2 | 3.2722 | 27.23 | 2 | 75.7 | 2.9 | 57.5 | 29.5 |
| −1 1 3 | 3.2593 | 27.34 | 2 | 145.5 | 10.6 | 53.7 | 25.5 |
| 1 −1 2 | 3.1995 | 27.86 | 2 | 132.1 | 8.4 | 67.5 | 39.0 |
| 1 3 0 | 3.1857 | 27.99 | 2 | 153.6 | 11.2 | 85.3 | 61.7 |
| 3 0 0 | 3.1220 | 28.57 | 2 | 85.0 | 3.3 | 57.5 | 27.0 |
| 3 1 −1 | 3.0816 | 28.95 | 2 | 93.2 | 3.9 | 66.4 | 35.1 |
| 2 3 0 | 3.0735 | 29.03 | 2 | 145.3 | 9.3 | 71.0 | 39.9 |
| 3 2 2 | 3.0304 | 29.45 | 2 | 151.1 | 9.8 | 57.4 | 25.4 |
| 3 0 −1 | 3.0223 | 29.53 | 2 | 21.4 | 0.2 | 67.6 | 35.0 |
| 1 0 3 | 3.0162 | 29.59 | 2 | 199.7 | 16.9 | 78.2 | 46.7 |
| −1 2 3 | 3.0015 | 29.74 | 2 | 109.5 | 5.0 | 75.5 | 43.1 |
| 1 −2 1 | 2.9907 | 29.85 | 2 | 94.0 | 3.7 | 56.2 | 23.7 |
| 2 1 3 | 2.9821 | 29.94 | 2 | 137.7 | 7.8 | 93.5 | 65.2 |
| 3 1 2 | 2.9133 | 30.66 | 2 | 114.0 | 5.1 | 63.6 | 28.8 |
| 3 3 1 | 2.8855 | 30.97 | 2 | 130.2 | 6.5 | 87.0 | 53.0 |
| 1 2 −2 | 2.8398 | 31.48 | 2 | 162.7 | 9.8 | 95.2 | 61.6 |
| 3 3 2 | 2.8251 | 31.65 | 2 | 173.3 | 11.0 | 98.3 | 65.0 |
| 3 2 −1 | 2.8120 | 31.80 | 2 | 35.3 | 0.5 | 45.3 | 13.6 |
| −2 2 2 | 2.7815 | 32.15 | 2 | 160.1 | 9.1 | 93.9 | 57.5 |
| −1 3 1 | 2.7576 | 32.44 | 2 | 172.6 | 10.3 | 118.3 | 89.9 |
| −1 3 2 | 2.7544 | 32.48 | 2 | 94.8 | 3.1 | 66.5 | 28.3 |
| 0 2 −2 | 2.7425 | 32.62 | 2 | 171.2 | 10.0 | 69.2 | 30.4 |
| 2 0 −3 | 2.7406 | 32.65 | 2 | 146.6 | 7.4 | 82.8 | 43.5 |
| 1 1 −3 | 2.7076 | 33.06 | 2 | 112.6 | 4.2 | 74.8 | 34.7 |
| 3 0 −2 | 2.6974 | 33.19 | 2 | 284.1 | 26.6 | 127.5 | 100.0 |
| 0 1 −3 | 2.6956 | 33.21 | 2 | 182.1 | 10.9 | 87.3 | 46.8 |
| 2 2 −2 | 2.6935 | 33.24 | 2 | 135.5 | 6.0 | 75.8 | 35.3 |
| 0 2 4 | 2.6816 | 33.39 | 2 | 80.1 | 2.1 | 60.0 | 21.9 |
| 1 4 2 | 2.6481 | 33.82 | 2 | 165.5 | 8.7 | 73.9 | 32.4 |
| 2 4 2 | 2.6406 | 33.92 | 2 | 40.2 | 0.5 | 85.6 | 43.3 |
| 3 2 3 | 2.6244 | 34.14 | 2 | 186.7 | 10.8 | 82.8 | 40.0 |
| 2 0 3 | 2.6013 | 34.45 | 2 | 91.0 | 2.5 | 69.5 | 27.8 |
| 2 4 1 | 2.5865 | 34.65 | 2 | 31.3 | 0.3 | 58.0 | 19.1 |
| 3 3 3 | 2.5686 | 34.90 | 2 | 202.4 | 12.1 | 119.1 | 79.5 |
| 1 3 4 | 2.5675 | 34.92 | 2 | 109.3 | 3.5 | 67.5 | 25.5 |
| 1 −3 0 | 2.5626 | 34.99 | 2 | 148.3 | 6.5 | 101.3 | 57.3 |
| −1 3 3 | 2.5549 | 35.10 | 2 | 78.1 | 1.8 | 56.0 | 17.4 |
| 0 3 −1 | 2.5430 | 35.27 | 2 | 108.9 | 3.4 | 80.9 | 36.0 |
| −1 1 4 | 2.5265 | 35.50 | 2 | 62.5 | 1.1 | 59.7 | 19.4 |
| 4 2 1 | 2.5256 | 35.52 | 2 | 155.8 | 6.9 | 81.9 | 36.4 |
| −3 1 2 | 2.5245 | 35.53 | 2 | 90.4 | 2.3 | 65.5 | 23.3 |
| 2 1 −3 | 2.5159 | 35.66 | 2 | 49.4 | 0.7 | 51.2 | 14.1 |
| 2 4 3 | 2.5123 | 35.71 | 2 | 102.8 | 3.0 | 48.6 | 12.7 |
| 4 1 0 | 2.5060 | 35.80 | 2 | 151.9 | 6.5 | 92.6 | 45.9 |
| 1 −1 3 | 2.4873 | 36.08 | 2 | 120.9 | 4.0 | 74.1 | 28.9 |
| 0 3 4 | 2.4824 | 36.16 | 2 | 27.1 | 0.2 | 64.5 | 21.9 |
| −1 2 4 | 2.4731 | 36.30 | 2 | 191.9 | 10.0 | 85.0 | 37.7 |
| 2 3 4 | 2.4700 | 36.34 | 2 | 135.5 | 5.0 | 61.5 | 19.7 |
| 1 −2 2 | 2.4640 | 36.43 | 2 | 102.1 | 2.8 | 50.4 | 13.2 |
| 4 3 1 | 2.3956 | 37.51 | 2 | 119.0 | 3.6 | 57.3 | 16.1 |
| 4 3 2 | 2.3527 | 38.22 | 2 | 109.4 | 2.9 | 62.3 | 18.4 |
| 1 4 4 | 2.2864 | 39.38 | 2 | 128.1 | 3.7 | 76.7 | 26.5 |
| 1 2 −3 | 2.2614 | 39.83 | 2 | 140.6 | 4.4 | 70.5 | 21.9 |
| 4 0 1 | 2.2484 | 40.07 | 2 | 72.4 | 1.1 | 58.1 | 14.7 |
| 1 3 −2 | 2.2449 | 40.14 | 2 | 72.6 | 1.1 | 58.9 | 15.1 |
| 3 3 4 | 2.2421 | 40.19 | 2 | 97.4 | 2.1 | 57.3 | 14.2 |
| 3 −2 0 | 2.1979 | 41.03 | 2 | 173.2 | 6.2 | 74.8 | 23.4 |
| −1 4 3 | 2.1285 | 42.43 | 2 | 83.5 | 1.3 | 56.6 | 12.6 |
| 1 5 2 | 2.0961 | 43.12 | 2 | 135.3 | 3.4 | 58.3 | 13.0 |
| 4 2 −2 | 2.0676 | 43.75 | 2 | 136.2 | 3.3 | 64.5 | 15.6 |
| 4 0 2 | 2.0658 | 43.79 | 2 | 170.0 | 5.2 | 74.9 | 20.9 |
| 2 1 −4 | 2.0440 | 44.28 | 2 | 93.9 | 1.5 | 67.4 | 16.6 |
| 4 4 0 | 2.0338 | 44.51 | 2 | 173.0 | 5.2 | 64.3 | 15.0 |
| 5 3 1 | 1.9952 | 45.42 | 2 | 146.3 | 3.5 | 59.7 | 12.5 |
| 5 1 0 | 1.9886 | 45.58 | 2 | 188.1 | 5.8 | 69.0 | 16.6 |
| 4 −1 1 | 1.9751 | 45.91 | 2 | 114.9 | 2.1 | 80.2 | 22.1 |
| 3 5 4 | 1.9331 | 46.97 | 2 | 145.8 | 3.2 | 65.4 | 14.1 |
| −4 1 3 | 1.8864 | 48.20 | 2 | 107.5 | 1.7 | 64.8 | 13.3 |
| 4 4 −1 | 1.8649 | 48.79 | 2 | 239.9 | 8.1 | 106.3 | 35.0 |
| −3 3 3 | 1.8544 | 49.09 | 2 | 109.5 | 1.7 | 70.7 | 15.3 |
| 2 0 −5 | 1.8353 | 49.63 | 2 | 190.1 | 4.9 | 99.1 | 29.5 |
| 0 3 −3 | 1.8284 | 49.83 | 2 | 73.1 | 0.7 | 75.2 | 16.9 |
| 2 2 −4 | 1.8271 | 49.87 | 2 | 117.3 | 1.8 | 65.9 | 13.0 |
| 5 0 1 | 1.8208 | 50.06 | 2 | 198.4 | 5.2 | 102.7 | 31.3 |
| 1 −4 1 | 1.8203 | 50.07 | 2 | 188.0 | 4.7 | 84.9 | 21.4 |
| 4 −1 2 | 1.8170 | 50.17 | 2 | 150.2 | 3.0 | 67.7 | 13.6 |
| 1 3 6 | 1.8114 | 50.33 | 2 | 88.7 | 1.0 | 77.4 | 17.6 |
| 5 4 0 | 1.8003 | 50.67 | 2 | 115.4 | 1.7 | 78.8 | 18.1 |
| −1 5 2 | 1.7895 | 50.99 | 2 | 127.9 | 2.1 | 80.8 | 18.8 |
| 0 3 6 | 1.7877 | 51.05 | 2 | 136.3 | 2.3 | 66.0 | 12.5 |
| 2 6 3 | 1.7796 | 51.30 | 2 | 150.9 | 2.8 | 88.0 | 22.1 |
| −2 4 4 | 1.7724 | 51.52 | 2 | 212.6 | 5.6 | 114.4 | 37.0 |
| 3 1 5 | 1.7676 | 51.67 | 2 | 238.9 | 7.0 | 109.6 | 33.8 |
| 2 6 2 | 1.7655 | 51.74 | 2 | 163.7 | 3.3 | 89.4 | 22.5 |
| 3 6 3 | 1.7604 | 51.90 | 2 | 146.3 | 2.6 | 67.2 | 12.6 |
| 0 4 −2 | 1.7539 | 52.10 | 2 | 243.6 | 7.2 | 118.1 | 38.7 |
| 4 3 5 | 1.7504 | 52.22 | 2 | 123.1 | 1.8 | 70.2 | 13.6 |
| 3 6 2 | 1.7500 | 52.23 | 2 | 100.3 | 1.2 | 70.0 | 13.5 |
| 4 4 5 | 1.7432 | 52.45 | 2 | 159.2 | 3.0 | 74.8 | 15.3 |
| 0 1 6 | 1.7357 | 52.69 | 2 | 185.8 | 4.1 | 82.7 | 18.6 |
| 2 2 6 | 1.7299 | 52.88 | 2 | 81.4 | 0.8 | 73.9 | 14.8 |
| 5 1 3 | 1.7253 | 53.04 | 2 | 109.2 | 1.4 | 72.5 | 14.2 |
| −1 5 4 | 1.7251 | 53.04 | 2 | 184.5 | 3.9 | 90.2 | 21.9 |
| −4 1 4 | 1.7153 | 53.37 | 2 | 105.3 | 1.3 | 72.5 | 14.0 |
| 4 −2 1 | 1.7145 | 53.40 | 2 | 153.9 | 2.7 | 81.9 | 17.9 |
| 5 4 4 | 1.7122 | 53.47 | 2 | 173.3 | 3.4 | 90.6 | 21.9 |
| 1 1 6 | 1.7107 | 53.52 | 2 | 109.7 | 1.4 | 84.1 | 18.8 |
| 1 5 −1 | 1.7080 | 53.61 | 2 | 180.2 | 3.7 | 105.2 | 29.3 |
| 3 0 −5 | 1.6957 | 54.04 | 2 | 145.8 | 2.4 | 79.8 | 16.7 |
| 6 3 1 | 1.6880 | 54.30 | 2 | 216.1 | 5.1 | 115.1 | 34.4 |
| 6 2 1 | 1.6870 | 54.34 | 2 | 186.8 | 3.8 | 78.4 | 15.9 |
| −3 2 5 | 1.6857 | 54.38 | 2 | 168.8 | 3.1 | 123.6 | 39.6 |
| 5 4 −1 | 1.6829 | 54.48 | 2 | 182.0 | 3.6 | 83.1 | 17.8 |
| 5 3 −2 | 1.6789 | 54.62 | 2 | 141.7 | 2.2 | 89.2 | 20.5 |
| 4 5 5 | 1.6734 | 54.81 | 2 | 196.3 | 4.1 | 106.2 | 28.9 |
| 1 5 6 | 1.6459 | 55.81 | 2 | 99.9 | 1.0 | 72.6 | 13.1 |
| −4 3 1 | 1.6234 | 56.65 | 2 | 108.8 | 1.2 | 78.5 | 15.0 |
| 0 0 6 | 1.6234 | 56.65 | 2 | 151.1 | 2.3 | 91.0 | 20.1 |
| 3 2 6 | 1.6210 | 56.75 | 2 | 203.2 | 4.1 | 91.6 | 20.3 |
| 1 6 5 | 1.6172 | 56.89 | 2 | 117.9 | 1.4 | 84.8 | 17.3 |
| 3 1 −5 | 1.6143 | 57.00 | 2 | 169.7 | 2.8 | 89.2 | 19.1 |
| 2 −2 4 | 1.5997 | 57.57 | 2 | 111.7 | 1.2 | 74.8 | 13.2 |
| 5 6 2 | 1.5688 | 58.81 | 2 | 102.2 | 1.0 | 90.5 | 18.7 |
| 0 6 1 | 1.5687 | 58.82 | 2 | 131.5 | 1.6 | 101.6 | 23.6 |
| 3 −3 2 | 1.5677 | 58.86 | 2 | 70.7 | 0.5 | 75.9 | 13.2 |
| 6 5 2 | 1.5525 | 59.49 | 2 | 86.8 | 0.7 | 79.7 | 14.3 |
| 6 0 1 | 1.5281 | 60.54 | 2 | 158.9 | 2.2 | 79.1 | 13.7 |
| 5 6 0 | 1.4551 | 63.93 | 2 | 150.4 | 1.7 | 91.2 | 16.8 |
| 4 −2 3 | 1.4518 | 64.09 | 2 | 112.2 | 1.0 | 85.7 | 14.8 |
| 3 4 −4 | 1.3972 | 66.92 | 2 | 169.5 | 2.0 | 95.2 | 17.2 |

### Limits

As a test, six supercells were drawn from the harmonic phonons' own distribution of displacements, with zero-point motion. This is the rms force that the harmonic constants miss in them, as a share of the whole, at the first of 100, 300 and 600 K where it passes 40%. The test's supercell is smaller than the phonons', and has harmonic constants of its own. A large share need not shift an element's mean frequency much.

| T (K) | All atoms of S8 | Cl | Co | Ga |
| --- | --- | --- | --- | --- |
| 300 | 36% | 40% | 25% | 35% |
| 600 | 45% | 51% | 31% | 44% |

Texture, absorption, anomalous scattering and diffuse scattering are left out. Each ordering is periodic, so lines that come only from its order would be weaker, broader or absent in a disordered sample. The neutron pattern is the nuclei's alone, with no magnetic lines. In S8 45% of the rms force at 600 K isn't harmonic, so its values at that temperature and above are rough. For Cl in S8 40% of the rms force isn't harmonic at 300 K, so that element's motion is rough from there. No separate long-range electric term is added to the phonons, so the splitting of longitudinal from transverse optical modes is missing at Γ and rough near it. Fluorescence from Co would raise the background at this wavelength (copper Kα₁).

## Local structure and the atoms' vibrations of polymorph S8

The phonons here are calculated in the learned interatomic potential that was used for the structure search.

Total scattering and X-ray absorption fine structure see distances between atoms, blurred by vibration. Neighbours tend to move together, so the blur is less than their separate motions would give. For two atoms joined by the unit vector d, the mean square relative displacement is σ² = d·U₁·d + d·U₂·d − 2⟨(d·u₁)(d·u₂)⟩, where U is an atom's own mean square displacement and the last term is summed over all the phonons with their phases.

Polymorph S8's values are those of ordering S8 (P1, 40 atoms) alone. It stands for 100% of the weight at 300 K, which is its own and that of any other orderings that weren't calculated and are assigned to it. It is periodic, so disorder among the sites isn't included.

### Polymorph S8

The phonons are the learned potential's, from a supercell of 1800 atoms and a mesh of 8×8×8 wave vectors. Distances are those of its static structure, with no thermal expansion.

#### Near contacts

Each row is a set of contacts that symmetry makes equal, in the first shell of its two elements. Two elements are listed if their shortest distance is within 1.25 times the larger of their nearest-neighbour distances. A shell ends at the widest gap in their distances that begins within 1.35 times the shortest. σ² is in Å². The last column is the share of the two atoms' separate motion at 300 K that their moving together removes.

| Pair | Length (Å) | In the primitive cell | σ² at 20 K | σ² at 100 K | σ² at 200 K | σ² at 300 K | σ² at 450 K | σ² at 600 K | Correlation |
| --- | --- | --- | --- | --- | --- | --- | --- | --- | --- |
| Co–Cl | 2.274 | 1 | 0.0025 | 0.0026 | 0.0033 | 0.0043 | 0.0060 | 0.0078 | 89% |
| Co–Cl | 2.278 | 1 | 0.0025 | 0.0027 | 0.0033 | 0.0043 | 0.0060 | 0.0078 | 86% |
| Co–Cl | 2.280 | 1 | 0.0026 | 0.0027 | 0.0035 | 0.0045 | 0.0063 | 0.0082 | 89% |
| Co–Cl | 2.280 | 1 | 0.0026 | 0.0027 | 0.0034 | 0.0045 | 0.0062 | 0.0081 | 89% |
| Co–Cl | 2.293 | 1 | 0.0027 | 0.0028 | 0.0036 | 0.0047 | 0.0066 | 0.0086 | 90% |
| Co–Cl | 2.305 | 1 | 0.0027 | 0.0028 | 0.0036 | 0.0048 | 0.0067 | 0.0087 | 88% |
| Co–Cl | 2.323 | 1 | 0.0027 | 0.0028 | 0.0037 | 0.0049 | 0.0068 | 0.0088 | 78% |
| Co–Cl | 2.327 | 1 | 0.0029 | 0.0032 | 0.0042 | 0.0056 | 0.0080 | 0.0104 | 86% |
| Co–Cl | 2.334 | 1 | 0.0029 | 0.0032 | 0.0044 | 0.0059 | 0.0083 | 0.0109 | 88% |
| Ga–Cl | 2.121 | 1 | 0.0017 | 0.0017 | 0.0019 | 0.0022 | 0.0029 | 0.0037 | 94% |
| Ga–Cl | 2.135 | 1 | 0.0018 | 0.0018 | 0.0020 | 0.0024 | 0.0032 | 0.0040 | 90% |
| Ga–Cl | 2.143 | 1 | 0.0018 | 0.0018 | 0.0021 | 0.0025 | 0.0033 | 0.0042 | 94% |
| Ga–Cl | 2.244 | 1 | 0.0022 | 0.0023 | 0.0028 | 0.0036 | 0.0049 | 0.0063 | 89% |
| Ga–Cl | 2.256 | 1 | 0.0023 | 0.0025 | 0.0031 | 0.0040 | 0.0055 | 0.0071 | 90% |
| Ga–Cl | 2.282 | 1 | 0.0026 | 0.0029 | 0.0039 | 0.0052 | 0.0074 | 0.0097 | 83% |
| Ga–Cl | 2.289 | 1 | 0.0026 | 0.0030 | 0.0040 | 0.0054 | 0.0076 | 0.0099 | 81% |
| Ga–Cl | 2.295 | 1 | 0.0026 | 0.0029 | 0.0038 | 0.0051 | 0.0071 | 0.0093 | 84% |
| Ga–Cl | 2.295 | 1 | 0.0026 | 0.0027 | 0.0035 | 0.0046 | 0.0065 | 0.0084 | 84% |
| Ga–Cl | 2.305 | 1 | 0.0026 | 0.0028 | 0.0038 | 0.0050 | 0.0071 | 0.0092 | 84% |
| Ga–Cl | 2.307 | 1 | 0.0026 | 0.0028 | 0.0037 | 0.0049 | 0.0069 | 0.0089 | 81% |
| Ga–Cl | 2.308 | 1 | 0.0027 | 0.0030 | 0.0040 | 0.0054 | 0.0077 | 0.0100 | 85% |
| Ga–Cl | 2.334 | 1 | 0.0028 | 0.0030 | 0.0040 | 0.0053 | 0.0075 | 0.0098 | 83% |
| Ga–Cl | 2.337 | 1 | 0.0028 | 0.0031 | 0.0042 | 0.0057 | 0.0081 | 0.0105 | 76% |
| Ga–Cl | 2.343 | 1 | 0.0029 | 0.0033 | 0.0046 | 0.0062 | 0.0089 | 0.0117 | 78% |
| Ga–Cl | 2.346 | 1 | 0.0030 | 0.0034 | 0.0049 | 0.0066 | 0.0095 | 0.0124 | 78% |
| Ga–Cl | 2.346 | 1 | 0.0031 | 0.0036 | 0.0051 | 0.0070 | 0.0100 | 0.0131 | 74% |
| Ga–Cl | 2.347 | 1 | 0.0029 | 0.0031 | 0.0042 | 0.0057 | 0.0081 | 0.0106 | 79% |
| Ga–Cl | 2.355 | 1 | 0.0029 | 0.0032 | 0.0043 | 0.0058 | 0.0082 | 0.0107 | 81% |
| Ga–Cl | 2.356 | 1 | 0.0030 | 0.0033 | 0.0046 | 0.0063 | 0.0090 | 0.0118 | 80% |
| Ga–Cl | 2.375 | 1 | 0.0029 | 0.0033 | 0.0046 | 0.0063 | 0.0089 | 0.0117 | 76% |
| Ga–Cl | 2.380 | 1 | 0.0032 | 0.0037 | 0.0054 | 0.0074 | 0.0107 | 0.0140 | 74% |
| Ga–Cl | 2.384 | 1 | 0.0033 | 0.0039 | 0.0057 | 0.0079 | 0.0114 | 0.0150 | 71% |
| Ga–Cl | 2.384 | 1 | 0.0032 | 0.0038 | 0.0054 | 0.0075 | 0.0107 | 0.0141 | 73% |
| Ga–Cl | 2.385 | 1 | 0.0033 | 0.0039 | 0.0058 | 0.0080 | 0.0115 | 0.0151 | 77% |
| Ga–Cl | 2.396 | 1 | 0.0035 | 0.0042 | 0.0063 | 0.0088 | 0.0127 | 0.0167 | 74% |
| Ga–Cl | 2.405 | 1 | 0.0033 | 0.0039 | 0.0056 | 0.0077 | 0.0112 | 0.0147 | 77% |
| Ga–Cl | 2.409 | 1 | 0.0035 | 0.0043 | 0.0064 | 0.0090 | 0.0130 | 0.0171 | 72% |
| Ga–Cl | 2.410 | 1 | 0.0035 | 0.0042 | 0.0064 | 0.0089 | 0.0129 | 0.0169 | 71% |
| Ga–Cl | 2.416 | 1 | 0.0037 | 0.0044 | 0.0067 | 0.0094 | 0.0136 | 0.0180 | 69% |
| Ga–Cl | 2.423 | 1 | 0.0035 | 0.0042 | 0.0062 | 0.0086 | 0.0125 | 0.0165 | 70% |
| Ga–Cl | 2.427 | 1 | 0.0035 | 0.0042 | 0.0063 | 0.0087 | 0.0126 | 0.0166 | 70% |
| Ga–Cl | 2.452 | 1 | 0.0041 | 0.0052 | 0.0081 | 0.0115 | 0.0168 | 0.0222 | 67% |
| Ga–Cl | 2.460 | 1 | 0.0042 | 0.0054 | 0.0087 | 0.0123 | 0.0180 | 0.0238 | 64% |
| Ga–Cl | 2.520 | 1 | 0.0050 | 0.0072 | 0.0121 | 0.0174 | 0.0257 | 0.0340 | 56% |
| Ga–Cl | 2.546 | 1 | 0.0054 | 0.0082 | 0.0140 | 0.0203 | 0.0299 | 0.0397 | 54% |
| Ga–Co | 2.252 | 1 | 0.0017 | 0.0018 | 0.0023 | 0.0030 | 0.0042 | 0.0054 | 85% |
| Ga–Co | 2.253 | 1 | 0.0017 | 0.0018 | 0.0024 | 0.0031 | 0.0043 | 0.0056 | 85% |
| Ga–Co | 2.301 | 1 | 0.0018 | 0.0019 | 0.0025 | 0.0033 | 0.0046 | 0.0060 | 82% |
| Ga–Co | 2.304 | 1 | 0.0018 | 0.0020 | 0.0027 | 0.0035 | 0.0050 | 0.0065 | 82% |
| Ga–Co | 2.304 | 1 | 0.0019 | 0.0020 | 0.0027 | 0.0036 | 0.0050 | 0.0065 | 82% |
| Ga–Co | 2.311 | 1 | 0.0019 | 0.0021 | 0.0027 | 0.0036 | 0.0051 | 0.0066 | 81% |
| Ga–Co | 2.313 | 1 | 0.0019 | 0.0021 | 0.0028 | 0.0038 | 0.0053 | 0.0069 | 80% |
| Ga–Co | 2.314 | 1 | 0.0019 | 0.0021 | 0.0027 | 0.0037 | 0.0051 | 0.0067 | 80% |
| Ga–Co | 2.319 | 1 | 0.0019 | 0.0021 | 0.0028 | 0.0037 | 0.0052 | 0.0068 | 79% |
| Ga–Co | 2.319 | 1 | 0.0019 | 0.0021 | 0.0028 | 0.0037 | 0.0053 | 0.0069 | 82% |
| Ga–Co | 2.323 | 1 | 0.0019 | 0.0021 | 0.0028 | 0.0037 | 0.0053 | 0.0069 | 80% |

Where a shell is narrow, a measurement sees its thermal σ² and the static variance of its lengths added together. By kind, and split at any gap of over 0.2 Å, these are:

| Pair | Contacts in the primitive cell | Mean length (Å) | Static variance (Å²) | Thermal σ² at 20 K (Å²) | At 300 K | Range of lengths (Å) | Range of σ² at 300 K |
| --- | --- | --- | --- | --- | --- | --- | --- |
| Co–Cl | 9 | 2.299 | 0.0005 | 0.0027 | 0.0048 | 2.274 to 2.334 | 0.0043 to 0.0059 |
| Ga–Cl | 36 | 2.348 | 0.0085 | 0.0031 | 0.0072 | 2.121 to 2.546 | 0.0022 to 0.0203 |
| Ga–Co | 11 | 2.301 | 0.0006 | 0.0018 | 0.0035 | 2.252 to 2.323 | 0.0030 to 0.0038 |

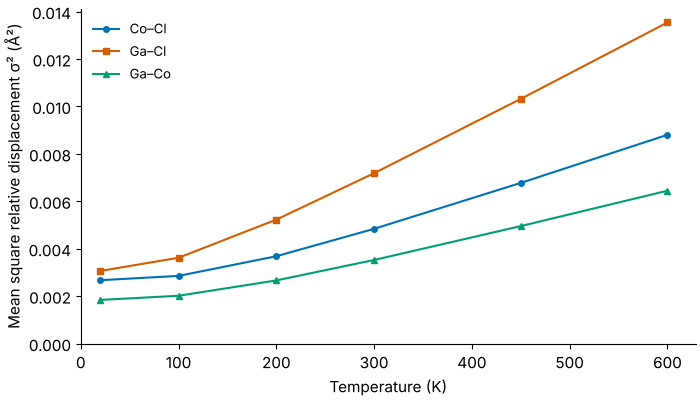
The mean σ² of each kind of near contact in S8. A stiff bond has a small value that rises slowly.

#### Pair distribution

Every pair within 13.5 Å adds a Gaussian of variance σ² at its distance. With ρᵢⱼ(r) the pairs of two elements per Å and per atom, each counted from both of its atoms, ρ the atoms per Å³ and w an element's weight, G(r) = Σ wᵢ·wⱼ·ρᵢⱼ(r)/(⟨w⟩²·r) − 4πr·ρ. Here ρ = 1/24.150. For X-rays w is taken as the atomic number, and for neutrons it is the natural element's scattering length in pymatgen's table. At 300 K, in 1/Å²:

| r (Å) | X-rays | neutrons |
| --- | --- | --- |
| 1.20 | −0.62 | −0.62 |
| 1.30 | −0.68 | −0.68 |
| 1.40 | −0.73 | −0.73 |
| 1.50 | −0.78 | −0.78 |
| 1.60 | −0.83 | −0.83 |
| 1.70 | −0.88 | −0.88 |
| 1.80 | −0.94 | −0.94 |
| 1.90 | −0.99 | −0.99 |
| 2.00 | −1.02 | −1.02 |
| 2.10 | −0.50 | −0.54 |
| 2.20 | 1.19 | 0.26 |
| 2.30 | 5.02 | 2.22 |
| 2.40 | 2.28 | 1.37 |
| 2.50 | −0.25 | −0.31 |
| 2.60 | −1.08 | −1.08 |
| 2.70 | −1.32 | −1.33 |
| 2.80 | −1.37 | −1.40 |
| 2.90 | −1.24 | −1.34 |
| 3.00 | −0.85 | −1.00 |
| 3.10 | −0.06 | −0.15 |
| 3.20 | 0.78 | 0.92 |
| 3.30 | 1.05 | 1.55 |
| 3.40 | 0.94 | 1.77 |
| 3.50 | 0.66 | 1.65 |
| 3.60 | 0.29 | 1.26 |
| 3.70 | 0.17 | 0.94 |
| 3.80 | 0.45 | 0.78 |
| 3.90 | 0.80 | 0.65 |
| 4.00 | 0.81 | 0.45 |
| 4.10 | 0.63 | 0.22 |
| 4.20 | 0.40 | −0.01 |
| 4.30 | −0.06 | −0.35 |
| 4.40 | −0.59 | −0.71 |
| 4.50 | −0.77 | −0.89 |
| 4.60 | −0.77 | −0.98 |
| 4.70 | −1.16 | −1.20 |
| 4.80 | −1.26 | −1.25 |
| 4.90 | −1.10 | −1.11 |
| 5.00 | −0.86 | −0.90 |
| 5.10 | −0.46 | −0.58 |
| 5.20 | −0.01 | −0.13 |
| 5.30 | 0.32 | 0.31 |
| 5.40 | 0.52 | 0.61 |
| 5.50 | 0.56 | 0.65 |
| 5.60 | 0.36 | 0.49 |
| 5.70 | 0.08 | 0.32 |
| 5.80 | −0.02 | 0.30 |
| 5.90 | 0.08 | 0.38 |
| 6.00 | 0.17 | 0.44 |
| 6.10 | 0.15 | 0.42 |
| 6.20 | 0.05 | 0.33 |
| 6.30 | −0.09 | 0.18 |
| 6.40 | −0.21 | 0.00 |
| 6.50 | −0.32 | −0.15 |
| 6.60 | −0.43 | −0.26 |
| 6.70 | −0.43 | −0.26 |
| 6.80 | −0.29 | −0.16 |
| 6.90 | −0.06 | −0.03 |
| 7.00 | 0.13 | 0.07 |
| 7.10 | 0.17 | 0.09 |
| 7.20 | 0.09 | 0.04 |
| 7.30 | 0.04 | −0.03 |
| 7.40 | 0.02 | −0.06 |
| 7.50 | 0.03 | −0.02 |
| 7.60 | 0.08 | 0.03 |
| 7.70 | 0.07 | −0.02 |
| 7.80 | −0.10 | −0.19 |
| 7.90 | −0.36 | −0.38 |
| 8.00 | −0.49 | −0.45 |

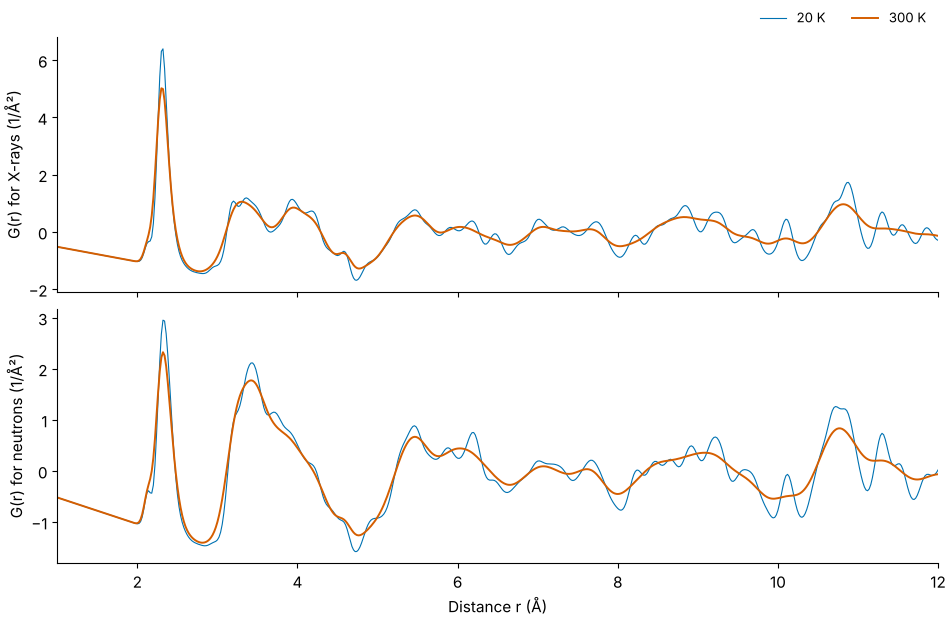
The reduced pair distribution function of S8 at 20 and 300 K, weighted for X-rays and for neutrons. The peaks' widths come from harmonic vibration alone, with no instrument's blur.

#### Kinetic energies and isotopes

An atom's kinetic energy K is half of its share of every mode's energy, and its mean force constant is its mass times its mean square angular frequency. K exceeds the classical 3kT/2 by an amount that, when hot, goes as the force constant over the mass, so among one element's sites the stiffest draws the heavy isotopes most. Modes too soft to count elsewhere are given their classical energy here. For a nominal isotope one unit heavier than the element's mean mass m, whether or not it has one, ln β = (K/kT − 3/2)/(m + 1), to first order in the mass. For the first site below at 300 K that is (42.180/25.852 − 1.5)/(35.45 + 1) = 3.61×10⁻³. Between two phases at equilibrium the difference of their 1000 ln β is the vibrational part of the fractionation, per thousand. In the heaviest elements the nucleus's size matters more.

| Element | Atoms | Nearest neighbour (Å) | K at 20 K (meV) | K at 300 K | K at 600 K | Force constant (N/m) | 1000 ln β at 300 K | At 600 K |
| --- | --- | --- | --- | --- | --- | --- | --- | --- |
| Cl | 1 | 2.121 | 15.775 | 42.180 | 79.327 | 101 | 3.61 | 0.94 |
| Cl | 1 | 2.293 | 16.368 | 41.607 | 78.998 | 82 | 3.00 | 0.77 |
| Cl | 1 | 2.307 | 18.461 | 42.256 | 79.333 | 101 | 3.69 | 0.94 |
| Cl | 1 | 2.244 | 19.619 | 42.616 | 79.521 | 111 | 4.07 | 1.04 |
| Cl | 1 | 2.274 | 15.491 | 41.639 | 79.022 | 83 | 3.04 | 0.78 |
| Cl | 1 | 2.295 | 17.368 | 41.819 | 79.105 | 88 | 3.23 | 0.82 |
| Cl | 1 | 2.280 | 18.085 | 42.280 | 79.347 | 101 | 3.72 | 0.95 |
| Cl | 1 | 2.280 | 16.223 | 41.654 | 79.024 | 83 | 3.05 | 0.78 |
| Cl | 1 | 2.143 | 16.327 | 42.093 | 79.270 | 97 | 3.52 | 0.91 |
| Cl | 1 | 2.282 | 15.878 | 41.429 | 78.908 | 76 | 2.81 | 0.72 |
| Cl | 1 | 2.256 | 18.435 | 42.359 | 79.388 | 104 | 3.80 | 0.97 |
| Cl | 1 | 2.346 | 15.559 | 41.218 | 78.795 | 70 | 2.59 | 0.66 |
| Cl | 1 | 2.327 | 16.228 | 41.559 | 78.971 | 80 | 2.95 | 0.75 |
| Cl | 1 | 2.135 | 14.600 | 41.887 | 79.171 | 92 | 3.30 | 0.86 |
| Cl | 1 | 2.305 | 16.631 | 41.648 | 79.018 | 83 | 3.05 | 0.78 |
| Cl | 1 | 2.384 | 15.509 | 41.246 | 78.809 | 71 | 2.62 | 0.66 |
| Cl | 1 | 2.384 | 16.910 | 41.559 | 78.968 | 80 | 2.95 | 0.75 |
| Cl | 1 | 2.346 | 16.739 | 41.516 | 78.947 | 79 | 2.91 | 0.74 |
| Cl | 1 | 2.308 | 16.628 | 41.663 | 79.026 | 83 | 3.06 | 0.78 |
| Cl | 1 | 2.289 | 15.881 | 41.447 | 78.917 | 77 | 2.83 | 0.72 |
| Cl | 1 | 2.337 | 17.424 | 41.857 | 79.124 | 89 | 3.27 | 0.83 |
| Cl | 1 | 2.278 | 17.883 | 42.122 | 79.263 | 97 | 3.55 | 0.91 |
| Cl | 1 | 2.343 | 17.157 | 41.766 | 79.077 | 86 | 3.17 | 0.81 |
| Cl | 1 | 2.396 | 16.142 | 41.285 | 78.827 | 72 | 2.66 | 0.67 |
| Co | 1 | 2.252 | 25.987 | 44.970 | 80.744 | 301 | 4.00 | 1.03 |
| Co | 1 | 2.253 | 27.287 | 45.530 | 81.038 | 329 | 4.36 | 1.12 |
| Co | 1 | 2.280 | 15.345 | 41.579 | 78.988 | 135 | 1.81 | 0.46 |
| Co | 1 | 2.274 | 15.835 | 41.670 | 79.035 | 139 | 1.87 | 0.48 |
| Ga | 1 | 2.289 | 14.588 | 41.151 | 78.766 | 135 | 1.30 | 0.33 |
| Ga | 1 | 2.319 | 14.807 | 41.137 | 78.757 | 134 | 1.29 | 0.33 |
| Ga | 1 | 2.323 | 14.367 | 41.037 | 78.705 | 128 | 1.24 | 0.31 |
| Ga | 1 | 2.313 | 14.281 | 40.973 | 78.673 | 124 | 1.20 | 0.31 |
| Ga | 1 | 2.282 | 13.958 | 41.033 | 78.707 | 128 | 1.23 | 0.31 |
| Ga | 1 | 2.135 | 14.903 | 41.626 | 79.030 | 165 | 1.56 | 0.40 |
| Ga | 1 | 2.304 | 14.773 | 41.109 | 78.742 | 132 | 1.27 | 0.32 |
| Ga | 1 | 2.301 | 15.764 | 41.484 | 78.936 | 154 | 1.48 | 0.38 |
| Ga | 1 | 2.121 | 18.314 | 42.963 | 79.729 | 243 | 2.29 | 0.59 |
| Ga | 1 | 2.252 | 15.692 | 41.526 | 78.960 | 156 | 1.50 | 0.38 |
| Ga | 1 | 2.319 | 14.117 | 40.960 | 78.666 | 123 | 1.19 | 0.30 |
| Ga | 1 | 2.307 | 14.671 | 41.131 | 78.755 | 133 | 1.29 | 0.33 |

### Limits

As a test, six supercells were drawn from the harmonic phonons' own distribution of displacements, with zero-point motion. This is the rms force that the harmonic constants miss in them, as a share of the whole, at the first of 100, 300 and 600 K where it passes 40%. The test's supercell is smaller than the phonons', and has harmonic constants of its own. A large share need not shift an element's mean frequency much.

| T (K) | All atoms of S8 | Cl | Co | Ga |
| --- | --- | --- | --- | --- |
| 300 | 36% | 40% | 25% | 35% |
| 600 | 45% | 51% | 31% | 44% |

The motion is harmonic, so the peaks are symmetric. These values have no error bar of their own. The potential has no spins, so magnetic order, its heat capacity and its coupling to the lattice are left out. In S8 45% of the rms force at 600 K isn't harmonic, so its values at that temperature and above are rough. For Cl in S8 40% of the rms force isn't harmonic at 300 K, so that element's motion is rough from there. No separate long-range electric term is added to the phonons, so the splitting of longitudinal from transverse optical modes is missing at Γ and rough near it.

## Optical properties of Ga3CoCl6 in polymorph S8

Values are for ordering S8 (P1) alone. It stands for 100% of this polymorph's weight at 300 K, which includes any orderings that have no DFT of their own.

#### Set-up

The cell has 40 atoms, and these vectors in Å, which fix the axes x, y and z and all fractional coordinates: a₁ = (10.1064, 0.0000, 0.0000); a₂ = (4.1066, 9.8466, 0.0000); a₃ = (1.3535, 4.7045, 9.6730). The ground state is that of r²SCAN+rVV10 in VASP, at 600 eV on a 2×2×2 mesh, with 392 valence electrons. A Hubbard U − J of 2.4 eV on the d shell of Co is added, as calculated in VASP for this composition, chosen within the range tried to match HSE06's moment, and the structure is kept as it was relaxed, without a U and with the relaxation's own spins. The spins are parallel, as in the relaxation, which need not be the lowest order.

```
       N       E                     dE             d eps       ncg     rms          rms(c)
DAV:   1    -0.361164421620E+03   -0.36116E+03   -0.75423E-02 13290   0.372E-01    0.297E+00
DAV:   2    -0.361164464691E+03   -0.43071E-04   -0.29916E-03 10755   0.268E-01    0.285E+00
DAV:   3    -0.361159165046E+03    0.52996E-02   -0.24904E-03 12690   0.130E+00    0.304E-01
DAV:   4    -0.361159579434E+03   -0.41439E-03   -0.68130E-04  9540   0.398E-01    0.251E-01
DAV:   5    -0.361159529116E+03    0.50318E-04   -0.16265E-04  6870   0.993E-02
   1 F= -.36115953E+03 E0= -.36115953E+03  d E =-.300339E-20  mag=     6.0000
```

Its density was then held while many empty bands were found on other meshes. ε₂ is the sum of the squared dipoles of all the vertical transitions at each energy, broadened by Gaussians of 0.1 eV, since tetrahedra need too much memory in so large a cell. This treats electrons and holes as independent, so it has no excitons, no local fields and no transitions that need a phonon. These are the optical run's main settings.

```
ENCUT = 600
NBANDS = 469
ISMEAR = 0
SIGMA = 0.1
ISPIN = 2
LDAU = True
LDAUL = -1 2 -1
LDAUU = 0.0 2.4 0.0
METAGGA = R2SCAN
LUSE_VDW = True
BPARAM = 11.95
CPARAM = 0.0093
ICHARG = 11
LOPTICS = True
OMEGAMAX = 120
NEDOS = 12001
CSHIFT = 1e-06
```

#### Convergence

On the 1×2×1 mesh VASP's real part begins with the static tensor:

```
  frequency dependent      REAL DIELECTRIC FUNCTION (independent particle, no local field effects) density-density
     E(ev)        X           Y           Z
    0.000000    4.528629    4.543926    4.545311
```

On the 2×3×2 mesh VASP's real part begins with the static tensor:

```
  frequency dependent      REAL DIELECTRIC FUNCTION (independent particle, no local field effects) density-density
     E(ev)        X           Y           Z
    0.000000    4.432342    4.476083    4.402687
```

| Mesh | Distinct points | Bands | Complete to (eV) | Least direct gap (eV) | ε₁(0) along x | Along y | Along z | Mean |
| --- | --- | --- | --- | --- | --- | --- | --- | --- |
| 1×2×1 | 2 | 480 | 23.22 | 2.463 | 4.528 | 4.543 | 4.545 | 4.538 |
| 2×3×2 | 8 | 480 | 22.97 | 2.463 | 4.432 | 4.476 | 4.402 | 4.436 |

A run is complete up to its top band's lowest level, measured from the valence top. VASP rounds the number of bands up to suit its processors, so two meshes can have unlike numbers. The finer mesh is the one used from here on. As a check, the static limit was also summed directly from the dipoles at the mesh's points, as ε = 1 + (8π e²/V) Σ w r²/ΔE, where r² is the squared dipole as a mean over x, y and z, with e² = 14.400 eV Å, V = 962.60 Å³ and w each point's weight with its spins. That gives 4.436, against 4.437 from VASP. Up to 20 eV, where both runs are complete, this sum is 4.473 on the coarser mesh and 4.371 on the finer. The table shows how this sum and the oscillator strengths build up with the transitions' energy.

| Up to (eV) | ε₁(0) so far | Electrons' worth of strength |
| --- | --- | --- |
| 3 | 1.062 | 0.35 |
| 4 | 1.542 | 4.50 |
| 5 | 1.901 | 9.66 |
| 6 | 2.340 | 18.93 |
| 7 | 2.692 | 29.25 |
| 8 | 3.004 | 41.49 |
| 9 | 3.262 | 54.46 |
| 10 | 3.494 | 69.04 |
| 12 | 3.866 | 100.29 |
| 14 | 4.118 | 129.73 |
| 16 | 4.250 | 150.19 |
| 18 | 4.323 | 164.75 |
| 20 | 4.371 | 176.77 |
| 22 | 4.400 | 185.74 |
| 24 | 4.417 | 191.95 |
| 26 | 4.425 | 195.39 |
| 28 | 4.428 | 197.08 |
| 30 | 4.430 | 198.07 |
| all | 4.436 | 206.64 |

A complete set of bands would give about the cell's 392 electrons, so 185 are missing, all in transitions above 22.97 eV. One electron's strength at the energy ΔE adds (4π e² ħ²/mV)/ΔE² = 1.43 eV²/ΔE² to the static permittivity. So the permittivity here is too low, by at most 185 × 1.43/22.97² = 0.50, and by less as far as those transitions lie higher.

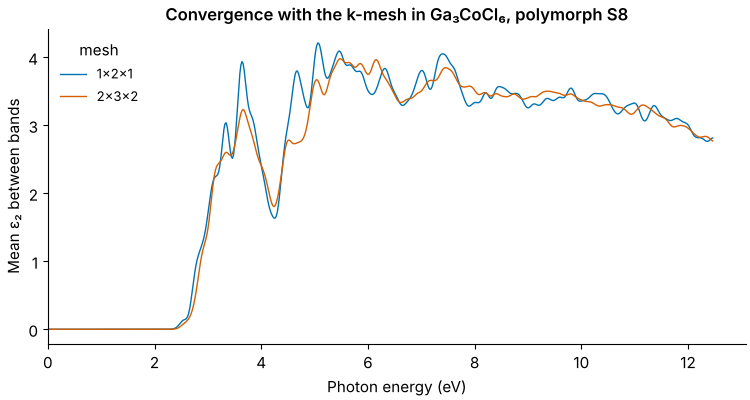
The mean ε₂ of transitions between bands on each k-mesh, as calculated, with no shift and no further smoothing.

#### The gap

The band edges were sought on the finer mesh and in a further run at the held density, at Γ and at the points where the band edges lay without a U. These are VASP's levels in eV round the gap, where the edges and the least direct gap lie.

```
 spin component 2
 k-point     1 :       0.0000    0.0000    0.0000
  band No.  band energies     occupation
    192       1.5319      1.00000
    193       1.8134      1.00000
    194       4.2765      0.00000
    195       4.3471      0.00000
```

So r²SCAN+rVV10+U has the valence top at Γ, spin 2 and the conduction bottom at Γ, spin 2, and its gap is 4.2765 − 1.8134 = 2.463 eV. The least direct gap is 2.463 eV, at Γ, spin 2.

A semilocal functional tends to make gaps too narrow, so the levels were calculated again in the hybrid HSE06, with no U. A gap needs fewer k-points than a spectrum does. It was run at 500 eV on a 2×2×1 mesh, with the points where the band edges lay without a U added at no weight where the mesh lacks them. r²SCAN+U was run first with the same settings and no rVV10, to give the starting orbitals and a gap to compare with.

```
 spin component 1
 k-point     1 :       0.0000    0.0000    0.0000
  band No.  band energies     occupation
    198       1.5423      1.00000
    199       1.8243      1.00000
    200       4.5637      0.00000
    201       4.7073      0.00000
 k-point     2 :       0.5000    0.0000    0.0000
  band No.  band energies     occupation
    198       1.5008      1.00000
    199       1.7995      1.00000
    200       4.6654      0.00000
    201       4.7431      0.00000
 k-point     3 :       0.0000    0.5000    0.0000
  band No.  band energies     occupation
    198       1.5660      1.00000
    199       1.7840      1.00000
    200       4.6029      0.00000
    201       4.6959      0.00000
 k-point     4 :       0.5000    0.5000    0.0000
  band No.  band energies     occupation
    198       1.4913      1.00000
    199       1.7591      1.00000
    200       4.5705      0.00000
    201       4.6891      0.00000
 k-point     5 :       0.3333    0.3333    0.0000
  band No.  band energies     occupation
    198       1.5005      1.00000
    199       1.7741      1.00000
    200       4.5811      0.00000
    201       4.6929      0.00000
 spin component 2
 k-point     1 :       0.0000    0.0000    0.0000
  band No.  band energies     occupation
    192       1.5478      1.00000
    193       1.8304      1.00000
    194       4.3014      0.00000
    195       4.3662      0.00000
 k-point     2 :       0.5000    0.0000    0.0000
  band No.  band energies     occupation
    192       1.5022      1.00000
    193       1.8083      1.00000
    194       4.3241      0.00000
    195       4.3540      0.00000
 k-point     3 :       0.0000    0.5000    0.0000
  band No.  band energies     occupation
    192       1.5707      1.00000
    193       1.7851      1.00000
    194       4.3324      0.00000
    195       4.3557      0.00000
 k-point     4 :       0.5000    0.5000    0.0000
  band No.  band energies     occupation
    192       1.4939      1.00000
    193       1.7657      1.00000
    194       4.3100      0.00000
    195       4.3798      0.00000
 k-point     5 :       0.3333    0.3333    0.0000
  band No.  band energies     occupation
    192       1.5043      1.00000
    193       1.7810      1.00000
    194       4.3052      0.00000
    195       4.3787      0.00000
```

Its gap is 4.3014 − 1.8304 = 2.471 eV, and its least direct gap among these few points 2.471 eV. The hybrid then took these settings and cycles.

```
ENCUT = 500
NBANDS = 224
ISPIN = 2
GGA = PE
LHFCALC = True
HFSCREEN = 0.20787
PRECFOCK = Fast
```

```
       N       E                     dE             d eps       ncg     rms          rms(c)
DAV:   1    -0.178484302380E+03   -0.17848E+03   -0.47878E+00  8048   0.230E+01    0.496E+00
DAV:   2    -0.178633520564E+03   -0.14922E+00   -0.14432E+00  8288   0.875E+00    0.606E+00
DAV:   3    -0.178642433170E+03   -0.89126E-02   -0.13779E-01  8576   0.411E+00    0.600E+00
DAV:   4    -0.178646148463E+03   -0.37153E-02   -0.21274E-02  6560   0.955E-01    0.495E+00
DAV:   5    -0.178648223866E+03   -0.20754E-02   -0.61344E-03  4544   0.111E+00    0.394E+00
DAV:   6    -0.178649652442E+03   -0.14286E-02   -0.21885E-03  3296   0.722E-01    0.301E+00
DAV:   7    -0.178650843275E+03   -0.11908E-02   -0.34835E-03  3376   0.516E-01    0.232E+00
DAV:   8    -0.178651624761E+03   -0.78149E-03   -0.21098E-03  3440   0.504E-01    0.186E+00
DAV:   9    -0.178652117694E+03   -0.49293E-03   -0.10683E-03  2720   0.386E-01    0.143E+00
DAV:  10    -0.178652458960E+03   -0.34127E-03   -0.11401E-03  2752   0.414E-01
   1 F= -.17865246E+03 E0= -.17865246E+03  d E =-.294357E-28  mag=     6.0000
```

These are its levels at every point that was run.

```
 spin component 1
 k-point     1 :       0.0000    0.0000    0.0000
  band No.  band energies     occupation
    198       1.1581      1.00000
    199       1.4914      1.00000
    200       4.8953      0.00000
    201       5.0482      0.00000
 k-point     2 :       0.5000    0.0000    0.0000
  band No.  band energies     occupation
    198       1.1056      1.00000
    199       1.4474      1.00000
    200       5.0251      0.00000
    201       5.0709      0.00000
 k-point     3 :       0.0000    0.5000    0.0000
  band No.  band energies     occupation
    198       1.1723      1.00000
    199       1.4598      1.00000
    200       4.9334      0.00000
    201       5.0686      0.00000
 k-point     4 :       0.5000    0.5000    0.0000
  band No.  band energies     occupation
    198       1.0388      1.00000
    199       1.4159      1.00000
    200       4.8973      0.00000
    201       5.0352      0.00000
 k-point     5 :       0.3333    0.3333    0.0000
  band No.  band energies     occupation
    198       1.0632      1.00000
    199       1.4328      1.00000
    200       4.9097      0.00000
    201       5.0370      0.00000
 spin component 2
 k-point     1 :       0.0000    0.0000    0.0000
  band No.  band energies     occupation
    192       1.1624      1.00000
    193       1.4933      1.00000
    194       4.6586      0.00000
    195       4.7467      0.00000
 k-point     2 :       0.5000    0.0000    0.0000
  band No.  band energies     occupation
    192       1.1026      1.00000
    193       1.4507      1.00000
    194       4.6929      0.00000
    195       4.7322      0.00000
 k-point     3 :       0.0000    0.5000    0.0000
  band No.  band energies     occupation
    192       1.1738      1.00000
    193       1.4561      1.00000
    194       4.7076      0.00000
    195       4.7358      0.00000
 k-point     4 :       0.5000    0.5000    0.0000
  band No.  band energies     occupation
    192       1.0408      1.00000
    193       1.4150      1.00000
    194       4.6818      0.00000
    195       4.7503      0.00000
 k-point     5 :       0.3333    0.3333    0.0000
  band No.  band energies     occupation
    192       1.0667      1.00000
    193       1.4330      1.00000
    194       4.6715      0.00000
    195       4.7566      0.00000
```

The valence top lies at Γ in spin 2 and the conduction bottom at Γ in spin 2, so the gap is 4.6586 − 1.4933 = 3.165 eV. Among these points the least direct gap is 3.165 eV, at Γ. At the same settings the hybrid thus changes the gap by +0.694 eV. Those settings, with no rVV10, a lower cutoff and fewer points, take the gap from r²SCAN+rVV10+U's 2.463 to 2.471 eV, which no error bar here covers. Against the gap of the spectrum's own bands, HSE06's lies 3.1653 − 2.4631 = 0.7022 eV higher. Moving all their empty levels up by that puts their least direct gap at 2.463 + 0.702 = 3.17 eV.

These are the gaps within each spin, from the levels of those two runs.

| Spin | r²SCAN+U (eV) | HSE06 (eV) | Change |
| --- | --- | --- | --- |
| 1 | 2.739 | 3.404 | +0.665 |
| 2 | 2.471 | 3.165 | +0.694 |

For an error bar both were run again on a 1×1×1 mesh. First r²SCAN+U, then HSE06:

```
 spin component 2
 k-point     1 :       0.0000    0.0000    0.0000
  band No.  band energies     occupation
    192       1.5435      1.00000
    193       1.8263      1.00000
    194       4.3085      0.00000
    195       4.3717      0.00000
```

```
 spin component 2
 k-point     1 :       0.0000    0.0000    0.0000
  band No.  band energies     occupation
    192       1.1470      1.00000
    193       1.4782      1.00000
    194       4.6655      0.00000
    195       4.7561      0.00000
```

Here the gaps are 4.3085 − 1.8263 = 2.482 eV and 4.6655 − 1.4782 = 3.187 eV, so the hybrid's change is +0.705 eV. HSE06's gaps on the two meshes differ by |3.1653 − 3.1873| = 0.0220 eV.

Spin–orbit coupling was left out, since without a U no p, d or f shell of arsenic or a heavier element makes up 5% of either band edge.

#### Which transitions are allowed

A transition's oscillator strength along an axis is f = ΔE |r|² / (ħ²/2m), with r the dipole between its two states, read from VASP's file WAVEDER. It is added up over degenerate levels, for one spin. ħ²/2m is 3.810 eV Å². Here and below, physical constants are CODATA's. V1 is the highest filled band and C1 the lowest empty one. Here a transition counts as allowed if f reaches 0.05 along some axis, as forbidden if it stays under 0.001, and as weak in between. These are the lowest at the points of the further run, among those from at most the 11 highest filled bands to at most the 7 lowest empty ones, with r²SCAN+rVV10+U's own energies.

At Γ:

| ΔE (eV) | Spin | From | To | r² along x, y, z (Å²) | f along x | f along y | f along z | Kind |
| --- | --- | --- | --- | --- | --- | --- | --- | --- |
| 2.463 | 2 | V1 (Co d 38%, Cl p 25% and Ga s 24%) | C1 (Co d 89%) | 0.0027, 0.0125, 0.0064 | 0.0018 | 0.0080 | 0.0041 | weak |
| 2.534 | 2 | V1 (Co d 38%, Cl p 25% and Ga s 24%) | C2 (Co d 88%) | 0.0125, 0.1105, 0.0004 | 0.0083 | 0.0735 | 0.0003 | allowed |
| 2.570 | 2 | V1 (Co d 38%, Cl p 25% and Ga s 24%) | C3 (Co d 80% and Ga s 13%) | 0.0245, 0.0102, 0.0018 | 0.0165 | 0.0069 | 0.0012 | weak |
| 2.740 | 1 | V1 (Co d 36%, Cl p 26% and Ga s 25%) | C1 (Ga s 50%, Co d 34% and Cl p 11%) | 0.0341, 0.4997, 0.1095 | 0.0245 | 0.3594 | 0.0788 | allowed |
| 2.745 | 2 | V2 (Co d 43%, Cl p 26% and Ga s 20%) | C1 (Co d 89%) | 0.0232, 0.0012, 0.0004 | 0.0167 | 0.0009 | 0.0003 | weak |
| 2.791 | 2 | V1 (Co d 38%, Cl p 25% and Ga s 24%) | C4 (Co d 43%, Ga s 42% and Cl p 10%) | 0.0382, 0.3906, 0.1138 | 0.0280 | 0.2861 | 0.0834 | allowed |
| 2.815 | 2 | V2 (Co d 43%, Cl p 26% and Ga s 20%) | C2 (Co d 88%) | 0.0045, 0.0181, 0.0005 | 0.0033 | 0.0134 | 0.0004 | weak |
| 2.851 | 2 | V2 (Co d 43%, Cl p 26% and Ga s 20%) | C3 (Co d 80% and Ga s 13%) | 0.0000, 0.0006, 0.0001 | 0.0000 | 0.0004 | 0.0001 | forbidden |
| 2.872 | 2 | V1 (Co d 38%, Cl p 25% and Ga s 24%) | C5 (Co d 71% and Ga s 17%) | 0.0408, 0.0039, 0.1451 | 0.0308 | 0.0030 | 0.1094 | allowed |
| 2.883 | 1 | V1 (Co d 36%, Cl p 26% and Ga s 25%) | C2 (Ga s 49%, Co d 33% and Cl p 12%) | 0.0360, 0.0364, 0.0106 | 0.0272 | 0.0276 | 0.0080 | weak |
| 2.903 | 2 | V1 (Co d 38%, Cl p 25% and Ga s 24%) | C6 (Co d 74% and Ga s 15%) | 0.0046, 0.0002, 0.0073 | 0.0035 | 0.0002 | 0.0055 | weak |
| 2.930 | 2 | V3 (Co d 73% and Cl p 14%) | C1 (Co d 89%) | 0.0006, 0.0133, 0.0135 | 0.0004 | 0.0102 | 0.0104 | weak |

At (0.333, 0.333, 0):

| ΔE (eV) | Spin | From | To | r² along x, y, z (Å²) | f along x | f along y | f along z | Kind |
| --- | --- | --- | --- | --- | --- | --- | --- | --- |
| 2.517 | 2 | V1 (Co d 43%, Ga s 23% and Cl p 22%) | C1 (Co d 92%) | 0.0014, 0.0028, 0.0059 | 0.0009 | 0.0019 | 0.0039 | weak |
| 2.597 | 2 | V1 (Co d 43%, Ga s 23% and Cl p 22%) | C2 (Co d 87%) | 0.0103, 0.0264, 0.0064 | 0.0070 | 0.0180 | 0.0044 | weak |
| 2.637 | 2 | V1 (Co d 43%, Ga s 23% and Cl p 22%) | C3 (Co d 76% and Ga s 15%) | 0.0144, 0.0080, 0.0203 | 0.0100 | 0.0056 | 0.0141 | weak |
| 2.791 | 2 | V2 (Co d 52%, Cl p 22% and Ga s 17%) | C1 (Co d 92%) | 0.0067, 0.0033, 0.0004 | 0.0049 | 0.0024 | 0.0003 | weak |
| 2.809 | 1 | V1 (Co d 41%, Ga s 24% and Cl p 23%) | C1 (Ga s 52%, Co d 32% and Cl p 12%) | 0.0509, 0.1122, 0.0601 | 0.0375 | 0.0828 | 0.0443 | allowed |
| 2.823 | 2 | V1 (Co d 43%, Ga s 23% and Cl p 22%) | C4 (Co d 52% and Ga s 34%) | 0.0243, 0.0594, 0.0527 | 0.0180 | 0.0440 | 0.0391 | weak |
| 2.871 | 2 | V2 (Co d 52%, Cl p 22% and Ga s 17%) | C2 (Co d 87%) | 0.0045, 0.0061, 0.0040 | 0.0034 | 0.0046 | 0.0030 | weak |
| 2.912 | 2 | V2 (Co d 52%, Cl p 22% and Ga s 17%) | C3 (Co d 76% and Ga s 15%) | 0.0026, 0.0128, 0.0064 | 0.0020 | 0.0098 | 0.0049 | weak |
| 2.921 | 1 | V1 (Co d 41%, Ga s 24% and Cl p 23%) | C2 (Ga s 53%, Co d 31% and Cl p 12%) | 0.0115, 0.0182, 0.0131 | 0.0088 | 0.0140 | 0.0101 | weak |
| 2.933 | 2 | V1 (Co d 43%, Ga s 23% and Cl p 22%) | C5 (Co d 57% and Ga s 29%) | 0.0312, 0.0894, 0.0078 | 0.0240 | 0.0688 | 0.0060 | allowed |
| 2.934 | 2 | V3 (Co d 70% and Cl p 15%) | C1 (Co d 92%) | 0.0030, 0.0059, 0.0159 | 0.0023 | 0.0045 | 0.0122 | weak |
| 2.971 | 2 | V1 (Co d 43%, Ga s 23% and Cl p 22%) | C6 (Co d 67% and Ga s 22%) | 0.0542, 0.0017, 0.0318 | 0.0423 | 0.0014 | 0.0248 | weak |

The lowest transition, at Γ, goes from Co d 38%, Cl p 25% and Ga s 24% to Co d 89%. It is weak, with f = 0.008 along y. The lowest allowed one at the points listed lies 0.071 eV higher, at Γ.

#### The spectrum

These are rows of VASP's imaginary part, every 0.1 eV and then every 0.5, on the 2×3×2 mesh, from just under the gap, before any shift.

```
  frequency dependent IMAGINARY DIELECTRIC FUNCTION (independent particle, no local field effects) density-density
     E(ev)      X         Y         Z
    2.200000    0.000001    0.000004    0.000002
    2.300000    0.000132    0.000495    0.000198
    2.400000    0.003861    0.013581    0.005083
    2.500000    0.028399    0.086704    0.040129
    2.600000    0.061939    0.180884    0.110570
    2.700000    0.109337    0.456953    0.225574
    2.800000    0.437769    0.925575    0.620009
    2.900000    1.139335    1.154341    1.106834
    3.000000    1.718037    1.397427    1.312871
    3.100000    2.386760    1.959596    2.067026
    3.200000    2.632986    2.153634    2.503597
    3.300000    2.634037    2.311224    2.666099
    3.400000    2.606973    2.346041    2.805256
    3.500000    2.833927    2.248398    3.054521
    3.600000    3.040588    2.765828    3.570020
    3.700000    2.794906    3.276117    3.440724
    3.800000    2.565567    3.344732    2.813236
    3.900000    2.336260    3.254577    2.346106
    4.000000    1.799293    3.066666    2.352016
    4.100000    1.562668    2.742348    2.209846
    4.200000    1.519006    2.167203    1.861743
    4.300000    1.675037    2.326657    1.753489
    4.400000    1.979699    2.998164    2.217689
    4.500000    2.392348    3.140900    2.781271
    4.600000    2.512832    2.735982    2.971564
    4.700000    2.511305    2.738246    2.976112
    4.800000    2.726827    2.858540    2.890175
    4.900000    3.125854    3.229205    3.249296
    5.000000    3.481594    3.793247    3.581927
    5.100000    3.544520    3.807533    3.422592
    5.200000    3.626430    3.508226    3.271526
    5.300000    3.909976    3.735372    3.528639
    5.400000    3.858013    4.198065    3.605262
    5.500000    4.050251    4.225961    3.613982
    5.600000    4.345494    3.929731    3.475272
    5.700000    4.267134    3.880654    3.517850
    5.800000    4.127707    3.897450    3.615774
    5.900000    4.069417    3.861218    3.696953
    6.000000    3.944132    3.528553    3.764989
    6.100000    4.007594    3.650889    4.097719
    6.200000    3.866015    3.794235    4.099390
    6.300000    3.599427    3.767504    3.809010
    6.400000    3.591465    3.659352    3.516064
    6.500000    3.483583    3.527173    3.306043
    6.600000    3.369035    3.399171    3.253606
    6.700000    3.365566    3.403033    3.348777
    6.800000    3.476245    3.414967    3.291382
    6.900000    3.565756    3.434532    3.343487
    7.000000    3.655430    3.441636    3.392920
    7.100000    3.975663    3.520465    3.377908
    7.200000    3.974820    3.606221    3.388062
    7.300000    3.993127    3.538689    3.488519
    7.400000    4.224767    3.598069    3.630782
    7.500000    4.198037    3.578083    3.749396
    7.600000    4.100577    3.410488    3.799701
    7.700000    4.021811    3.254680    3.575058
    7.800000    3.963237    3.282076    3.435527
    7.900000    3.887238    3.452343    3.380156
    8.000000    3.638095    3.589765    3.323188
    8.100000    3.587770    3.546702    3.222395
    8.200000    3.631231    3.464274    3.325279
    8.300000    3.550991    3.362172    3.372104
    8.400000    3.607670    3.435350    3.385800
    8.500000    3.482419    3.479564    3.327520
    8.600000    3.407501    3.458263    3.376062
    8.700000    3.501956    3.462074    3.403505
    8.800000    3.455162    3.474572    3.405669
    8.900000    3.331200    3.501041    3.315503
    9.000000    3.563628    3.415442    3.189369
    9.100000    3.703845    3.347558    3.206039
    9.200000    3.672329    3.445528    3.241177
    9.300000    3.761717    3.487924    3.258119
    9.400000    3.743529    3.481776    3.263958
    9.500000    3.578849    3.596993    3.247542
    9.600000    3.528754    3.623418    3.242849
    9.700000    3.507194    3.554903    3.260239
    9.800000    3.545672    3.532524    3.307680
    9.900000    3.550595    3.386765    3.293592
   10.000000    3.526975    3.326335    3.271104
   10.100000    3.386318    3.423475    3.239959
   10.200000    3.299527    3.473393    3.235270
   10.300000    3.273348    3.391486    3.200678
   10.400000    3.291965    3.339276    3.257327
   10.500000    3.266537    3.281467    3.368126
   10.600000    3.302067    3.217984    3.345879
   10.700000    3.283216    3.225589    3.292821
   10.800000    3.152342    3.251877    3.313492
   10.900000    3.060337    3.176866    3.276329
   11.000000    3.104035    3.165504    3.317836
   11.100000    3.247598    3.235672    3.361720
   11.200000    3.338035    3.226687    3.295207
   11.300000    3.243803    3.173594    3.291993
   11.400000    3.108761    3.179826    3.215094
   11.500000    2.997057    3.180478    3.197617
   11.600000    3.013173    3.047270    3.152486
   11.700000    2.992509    2.939293    3.029264
   11.800000    2.994317    2.979669    3.000033
   11.900000    3.008494    2.940751    3.027163
   12.000000    2.983628    2.889112    2.990036
   12.100000    2.873171    2.914023    2.884338
   12.200000    2.805543    2.885255    2.788401
   12.300000    2.888952    2.824078    2.789179
   12.400000    2.871298    2.834223    2.721687
   12.500000    2.760107    2.827760    2.661414
   13.000000    2.450134    2.624481    2.642268
   13.500000    2.261869    2.419243    2.419086
   14.000000    2.047019    2.001679    2.130778
   14.500000    1.653891    1.716636    1.841728
   15.000000    1.492006    1.479670    1.539694
   15.500000    1.330874    1.341060    1.374767
   16.000000    1.180322    1.102979    1.209259
   16.500000    1.023799    0.960196    1.070271
   17.000000    0.986246    0.956878    1.024922
   17.500000    0.848491    0.830168    0.867673
   18.000000    0.830940    0.814698    0.811790
   18.500000    0.774788    0.771594    0.775899
   19.000000    0.705190    0.702762    0.733147
   19.500000    0.677695    0.647492    0.657412
   20.000000    0.578460    0.580892    0.589982
   20.500000    0.507584    0.528629    0.525189
   21.000000    0.463961    0.484294    0.470964
   21.500000    0.441617    0.441959    0.452920
   22.000000    0.379438    0.390192    0.402832
   22.500000    0.344488    0.340771    0.346329
```

Every transition under 30 eV was moved up by the 0.702 eV that brings the gap to HSE06's, with its dipole kept, and ε₁ was found again. That takes the mean static permittivity from 4.44 to 4.10, with principal values from 4.02 to 4.15.

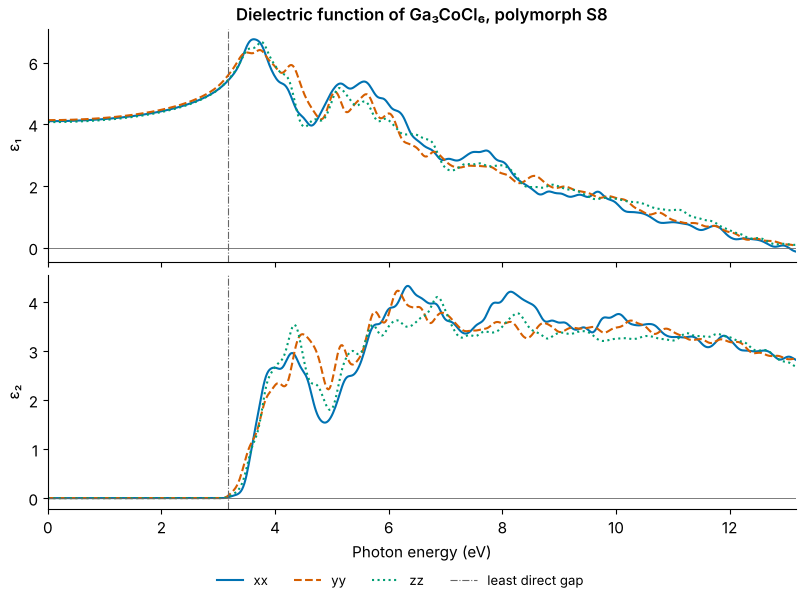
The real (top) and imaginary (bottom) diagonal parts of the dielectric tensor from independent transitions in r²SCAN+rVV10+U, moved up by 0.70 eV to HSE06's gap, smoothed by 0.05 eV.

The table gives the tensor that results, in the axes above, each value as a mean over 0.02 eV. The complex index is n + ik = √ε, the absorption coefficient is α = 4πk/λ, and the reflectance face on is |(√ε − 1)/(√ε + 1)|². In the table n, k and α are those of the mean of the tensor's diagonal, and R is the mean over its three principal polarisations.

| Energy (eV) | ε₁ xx | ε₁ yy | ε₁ zz | ε₁ xy | ε₁ xz | ε₁ yz | ε₂ xx | ε₂ yy | ε₂ zz | ε₂ xy | ε₂ xz | ε₂ yz | n | k | α (1/µm) | R (%) |
| --- | --- | --- | --- | --- | --- | --- | --- | --- | --- | --- | --- | --- | --- | --- | --- | --- |
| 0.0 | 4.10 | 4.13 | 4.07 | 0.03 | -0.05 | 0.03 | 0.00 | 0.00 | 0.00 | 0.00 | 0.00 | 0.00 | 2.025 | 0.000 | 0.00 | 11.5 |
| 0.5 | 4.12 | 4.15 | 4.09 | 0.03 | -0.05 | 0.03 | 0.00 | 0.00 | 0.00 | 0.00 | 0.00 | 0.00 | 2.029 | 0.000 | 0.00 | 11.5 |
| 1.0 | 4.17 | 4.21 | 4.14 | 0.03 | -0.05 | 0.03 | 0.00 | 0.00 | 0.00 | 0.00 | 0.00 | 0.00 | 2.043 | 0.000 | 0.00 | 11.7 |
| 1.5 | 4.27 | 4.31 | 4.24 | 0.03 | -0.06 | 0.03 | 0.00 | 0.00 | 0.00 | 0.00 | 0.00 | 0.00 | 2.067 | 0.000 | 0.00 | 12.1 |
| 2.0 | 4.42 | 4.47 | 4.40 | 0.04 | -0.07 | 0.04 | 0.00 | 0.00 | 0.00 | 0.00 | 0.00 | 0.00 | 2.105 | 0.000 | 0.00 | 12.7 |
| 2.2 | 4.51 | 4.56 | 4.48 | 0.05 | -0.08 | 0.04 | 0.00 | 0.00 | 0.00 | 0.00 | 0.00 | 0.00 | 2.125 | 0.000 | 0.00 | 13.0 |
| 2.3 | 4.56 | 4.61 | 4.53 | 0.05 | -0.08 | 0.04 | 0.00 | 0.00 | 0.00 | 0.00 | 0.00 | 0.00 | 2.137 | 0.000 | 0.00 | 13.1 |
| 2.4 | 4.61 | 4.67 | 4.59 | 0.05 | -0.09 | 0.05 | 0.00 | 0.00 | 0.00 | 0.00 | 0.00 | 0.00 | 2.150 | 0.000 | 0.00 | 13.3 |
| 2.5 | 4.67 | 4.73 | 4.65 | 0.06 | -0.10 | 0.05 | 0.00 | 0.00 | 0.00 | 0.00 | 0.00 | 0.00 | 2.164 | 0.000 | 0.00 | 13.5 |
| 2.6 | 4.74 | 4.81 | 4.72 | 0.06 | -0.10 | 0.05 | 0.00 | 0.00 | 0.00 | 0.00 | 0.00 | 0.00 | 2.181 | 0.000 | 0.00 | 13.8 |
| 2.7 | 4.82 | 4.89 | 4.80 | 0.07 | -0.11 | 0.06 | 0.00 | 0.00 | 0.00 | 0.00 | 0.00 | 0.00 | 2.199 | 0.000 | 0.00 | 14.0 |
| 2.8 | 4.90 | 4.98 | 4.89 | 0.07 | -0.13 | 0.06 | 0.00 | 0.00 | 0.00 | 0.00 | 0.00 | 0.00 | 2.219 | 0.000 | 0.00 | 14.3 |
| 2.9 | 5.01 | 5.10 | 5.00 | 0.08 | -0.14 | 0.07 | 0.00 | 0.00 | 0.00 | 0.00 | 0.00 | 0.00 | 2.243 | 0.000 | 0.00 | 14.7 |
| 3.0 | 5.13 | 5.24 | 5.12 | 0.10 | -0.17 | 0.07 | 0.00 | 0.00 | 0.00 | 0.00 | 0.00 | 0.00 | 2.272 | 0.000 | 0.00 | 15.1 |
| 3.1 | 5.28 | 5.42 | 5.29 | 0.12 | -0.20 | 0.09 | 0.00 | 0.00 | 0.00 | 0.00 | 0.00 | 0.00 | 2.308 | 0.000 | 0.00 | 15.6 |
| 3.2 | 5.47 | 5.65 | 5.49 | 0.14 | -0.24 | 0.11 | 0.03 | 0.08 | 0.04 | 0.01 | -0.01 | 0.02 | 2.353 | 0.010 | 0.34 | 16.3 |
| 3.3 | 5.69 | 5.90 | 5.73 | 0.17 | -0.32 | 0.10 | 0.06 | 0.18 | 0.11 | 0.00 | -0.02 | 0.04 | 2.403 | 0.024 | 0.81 | 17.0 |
| 3.4 | 6.04 | 6.24 | 6.06 | 0.28 | -0.44 | 0.09 | 0.11 | 0.44 | 0.22 | 0.04 | -0.08 | 0.03 | 2.473 | 0.052 | 1.79 | 18.0 |
| 3.5 | 6.56 | 6.36 | 6.44 | 0.35 | -0.63 | 0.12 | 0.43 | 0.90 | 0.61 | 0.22 | -0.30 | 0.03 | 2.543 | 0.127 | 4.50 | 19.0 |
| 3.6 | 6.79 | 6.27 | 6.45 | 0.24 | -0.48 | 0.08 | 1.12 | 1.17 | 1.11 | 0.44 | -0.74 | 0.01 | 2.559 | 0.222 | 8.09 | 19.6 |
| 3.7 | 6.73 | 6.42 | 6.58 | -0.05 | -0.19 | 0.23 | 1.70 | 1.39 | 1.30 | 0.59 | -0.79 | -0.06 | 2.581 | 0.284 | 10.64 | 20.1 |
| 3.8 | 6.46 | 6.35 | 6.71 | -0.39 | -0.01 | 0.39 | 2.37 | 1.94 | 2.07 | 0.33 | -1.10 | 0.21 | 2.584 | 0.412 | 15.86 | 20.8 |
| 3.9 | 5.89 | 6.04 | 6.18 | -0.37 | 0.78 | 0.09 | 2.64 | 2.15 | 2.51 | 0.05 | -1.10 | 0.45 | 2.505 | 0.486 | 19.21 | 20.4 |
| 4.0 | 5.52 | 5.90 | 5.91 | -0.26 | 1.19 | -0.17 | 2.68 | 2.32 | 2.68 | -0.25 | -0.35 | 0.16 | 2.459 | 0.521 | 21.10 | 19.8 |
| 4.1 | 5.32 | 5.61 | 5.64 | 0.14 | 0.94 | 0.10 | 2.59 | 2.34 | 2.78 | -0.32 | 0.32 | -0.01 | 2.410 | 0.533 | 22.16 | 19.0 |
| 4.2 | 5.26 | 5.78 | 5.62 | 0.43 | 0.37 | 0.18 | 2.81 | 2.23 | 3.01 | -0.04 | 0.55 | 0.18 | 2.421 | 0.554 | 23.60 | 19.4 |
| 4.3 | 4.82 | 6.00 | 5.17 | 0.37 | 0.06 | 0.16 | 3.01 | 2.73 | 3.56 | 0.40 | 0.28 | 0.22 | 2.397 | 0.646 | 28.18 | 19.8 |
| 4.4 | 4.35 | 5.57 | 4.25 | -0.07 | 0.08 | 0.15 | 2.79 | 3.30 | 3.47 | 0.52 | 0.18 | 0.37 | 2.283 | 0.698 | 31.13 | 18.9 |
| 4.5 | 4.25 | 5.01 | 3.86 | -0.23 | -0.07 | -0.02 | 2.58 | 3.36 | 2.84 | 0.18 | 0.15 | 0.48 | 2.195 | 0.667 | 30.41 | 17.6 |
| 4.6 | 3.93 | 4.65 | 4.02 | -0.01 | -0.02 | -0.25 | 2.35 | 3.24 | 2.34 | 0.08 | -0.13 | 0.37 | 2.140 | 0.617 | 28.78 | 16.4 |
| 4.7 | 4.00 | 4.36 | 4.21 | 0.07 | 0.22 | -0.14 | 1.81 | 3.08 | 2.35 | 0.25 | -0.07 | 0.21 | 2.125 | 0.568 | 27.04 | 15.8 |
| 4.8 | 4.35 | 4.11 | 4.08 | -0.08 | 0.20 | -0.26 | 1.57 | 2.75 | 2.21 | 0.42 | 0.10 | 0.40 | 2.108 | 0.516 | 25.11 | 15.3 |
| 4.9 | 4.72 | 4.32 | 4.24 | -0.34 | 0.07 | -0.47 | 1.52 | 2.17 | 1.86 | 0.32 | 0.12 | 0.10 | 2.148 | 0.431 | 21.42 | 15.0 |
| 5.0 | 5.08 | 5.02 | 4.75 | -0.32 | 0.04 | -0.19 | 1.67 | 2.30 | 1.75 | 0.09 | 0.00 | -0.16 | 2.264 | 0.421 | 21.34 | 16.4 |
| 5.1 | 5.31 | 5.07 | 5.23 | -0.22 | 0.25 | 0.12 | 1.97 | 2.99 | 2.19 | 0.04 | -0.02 | 0.15 | 2.338 | 0.510 | 26.38 | 18.0 |
| 5.2 | 5.32 | 4.45 | 5.09 | -0.16 | 0.25 | -0.27 | 2.38 | 3.18 | 2.76 | 0.07 | 0.33 | 0.43 | 2.306 | 0.601 | 31.69 | 18.5 |
| 5.3 | 5.12 | 4.38 | 4.87 | -0.20 | -0.10 | -0.48 | 2.50 | 2.73 | 2.97 | 0.09 | 0.41 | 0.11 | 2.270 | 0.602 | 32.33 | 18.0 |
| 5.4 | 5.21 | 4.67 | 4.57 | -0.20 | -0.34 | -0.41 | 2.51 | 2.73 | 3.00 | 0.09 | 0.22 | -0.05 | 2.276 | 0.603 | 33.03 | 18.1 |
| 5.5 | 5.35 | 4.82 | 4.67 | -0.26 | -0.37 | -0.31 | 2.72 | 2.87 | 2.89 | 0.03 | -0.14 | -0.22 | 2.307 | 0.613 | 34.15 | 18.4 |
| 5.6 | 5.41 | 5.04 | 4.80 | -0.14 | -0.08 | -0.12 | 3.11 | 3.20 | 3.24 | 0.01 | -0.30 | -0.15 | 2.353 | 0.676 | 38.37 | 19.6 |
| 5.7 | 5.16 | 4.78 | 4.42 | -0.24 | 0.06 | -0.17 | 3.50 | 3.78 | 3.58 | 0.09 | -0.21 | -0.08 | 2.323 | 0.779 | 45.03 | 20.3 |
| 5.8 | 4.84 | 4.24 | 4.05 | -0.29 | 0.16 | -0.16 | 3.54 | 3.81 | 3.42 | -0.03 | -0.16 | -0.13 | 2.240 | 0.801 | 47.12 | 19.6 |
| 5.9 | 4.88 | 4.18 | 4.18 | -0.20 | 0.18 | -0.11 | 3.61 | 3.52 | 3.26 | -0.10 | -0.03 | -0.18 | 2.239 | 0.773 | 46.23 | 19.2 |
| 6.0 | 4.63 | 4.42 | 4.15 | -0.14 | 0.11 | 0.01 | 3.91 | 3.72 | 3.53 | 0.00 | 0.00 | -0.16 | 2.253 | 0.825 | 50.18 | 20.0 |
| 6.1 | 4.45 | 4.18 | 3.95 | -0.31 | 0.17 | 0.01 | 3.87 | 4.19 | 3.61 | 0.00 | -0.06 | -0.04 | 2.226 | 0.874 | 54.01 | 20.3 |
| 6.2 | 4.41 | 3.58 | 3.71 | -0.27 | 0.26 | -0.02 | 4.06 | 4.25 | 3.62 | -0.20 | 0.11 | -0.04 | 2.176 | 0.913 | 57.40 | 20.3 |
| 6.3 | 4.10 | 3.39 | 3.66 | -0.12 | 0.11 | -0.01 | 4.35 | 3.93 | 3.47 | -0.17 | 0.21 | 0.04 | 2.135 | 0.918 | 58.61 | 19.9 |
| 6.4 | 3.62 | 3.33 | 3.68 | -0.15 | 0.08 | -0.18 | 4.27 | 3.89 | 3.51 | -0.15 | 0.20 | 0.05 | 2.099 | 0.927 | 60.15 | 19.8 |
| 6.5 | 3.50 | 3.26 | 3.67 | -0.12 | -0.05 | -0.19 | 4.11 | 3.89 | 3.61 | -0.19 | 0.30 | -0.17 | 2.083 | 0.929 | 61.23 | 19.6 |
| 6.6 | 3.32 | 2.97 | 3.54 | -0.02 | -0.21 | 0.04 | 4.07 | 3.87 | 3.71 | -0.21 | 0.17 | -0.21 | 2.044 | 0.949 | 63.49 | 19.6 |
| 6.7 | 3.21 | 2.96 | 3.52 | 0.01 | -0.20 | 0.14 | 3.95 | 3.53 | 3.76 | -0.08 | 0.10 | -0.01 | 2.022 | 0.927 | 62.94 | 19.1 |
| 6.8 | 3.13 | 3.16 | 3.36 | -0.07 | -0.32 | 0.01 | 3.99 | 3.63 | 4.07 | -0.05 | -0.01 | 0.17 | 2.034 | 0.958 | 66.04 | 19.6 |
| 6.9 | 2.83 | 3.00 | 2.85 | -0.12 | -0.17 | -0.20 | 3.87 | 3.79 | 4.11 | -0.11 | -0.29 | 0.09 | 1.970 | 0.995 | 69.61 | 19.7 |
| 7.0 | 2.87 | 2.80 | 2.56 | -0.05 | 0.06 | -0.18 | 3.60 | 3.77 | 3.81 | -0.18 | -0.18 | -0.03 | 1.920 | 0.971 | 68.88 | 18.9 |
| 7.1 | 2.88 | 2.65 | 2.49 | 0.02 | 0.05 | -0.19 | 3.61 | 3.66 | 3.53 | -0.13 | -0.10 | -0.08 | 1.892 | 0.952 | 68.53 | 18.4 |
| 7.2 | 2.80 | 2.59 | 2.54 | 0.00 | 0.12 | -0.09 | 3.49 | 3.53 | 3.32 | -0.09 | -0.08 | -0.17 | 1.870 | 0.922 | 67.28 | 17.7 |
| 7.3 | 2.89 | 2.60 | 2.70 | 0.01 | 0.09 | -0.05 | 3.36 | 3.41 | 3.25 | -0.08 | 0.06 | -0.07 | 1.877 | 0.890 | 65.82 | 17.2 |
| 7.4 | 3.03 | 2.67 | 2.72 | -0.01 | -0.01 | -0.10 | 3.35 | 3.41 | 3.34 | -0.06 | 0.04 | -0.08 | 1.896 | 0.888 | 66.59 | 17.4 |
| 7.5 | 3.12 | 2.64 | 2.68 | 0.01 | -0.04 | -0.11 | 3.48 | 3.41 | 3.29 | -0.06 | 0.00 | -0.12 | 1.901 | 0.893 | 67.87 | 17.5 |
| 7.6 | 3.08 | 2.66 | 2.76 | 0.01 | 0.00 | -0.08 | 3.57 | 3.43 | 3.35 | -0.02 | -0.07 | -0.17 | 1.910 | 0.903 | 69.58 | 17.7 |
| 7.7 | 3.17 | 2.62 | 2.66 | -0.03 | 0.09 | -0.02 | 3.65 | 3.45 | 3.41 | 0.03 | -0.03 | -0.18 | 1.912 | 0.916 | 71.47 | 17.9 |
| 7.8 | 3.07 | 2.64 | 2.63 | -0.12 | 0.07 | 0.03 | 3.97 | 3.51 | 3.37 | 0.04 | 0.07 | -0.17 | 1.916 | 0.944 | 74.63 | 18.4 |
| 7.9 | 2.82 | 2.50 | 2.66 | -0.20 | -0.05 | 0.07 | 3.98 | 3.61 | 3.39 | -0.06 | 0.13 | -0.14 | 1.896 | 0.965 | 77.31 | 18.6 |
| 8.0 | 2.81 | 2.39 | 2.68 | -0.16 | -0.18 | 0.12 | 4.00 | 3.55 | 3.49 | -0.17 | 0.00 | -0.10 | 1.891 | 0.973 | 78.91 | 18.7 |
| 8.1 | 2.63 | 2.36 | 2.60 | -0.10 | -0.08 | 0.11 | 4.22 | 3.59 | 3.64 | -0.24 | -0.16 | 0.02 | 1.885 | 1.012 | 83.09 | 19.3 |
| 8.2 | 2.33 | 2.17 | 2.45 | 0.03 | 0.04 | -0.01 | 4.19 | 3.58 | 3.74 | -0.22 | -0.13 | 0.01 | 1.843 | 1.041 | 86.49 | 19.5 |
| 8.3 | 2.16 | 2.06 | 2.18 | 0.06 | 0.11 | 0.02 | 4.10 | 3.40 | 3.79 | -0.14 | -0.07 | -0.07 | 1.798 | 1.047 | 88.07 | 19.4 |
| 8.4 | 2.05 | 2.16 | 1.97 | 0.02 | 0.08 | 0.08 | 4.02 | 3.25 | 3.59 | -0.12 | 0.04 | 0.01 | 1.764 | 1.026 | 87.33 | 18.8 |
| 8.5 | 1.94 | 2.31 | 1.96 | 0.04 | -0.05 | -0.01 | 3.96 | 3.29 | 3.44 | -0.11 | 0.05 | 0.06 | 1.760 | 1.012 | 87.21 | 18.6 |
| 8.6 | 1.77 | 2.34 | 1.98 | 0.03 | -0.07 | -0.04 | 3.89 | 3.45 | 3.38 | -0.09 | -0.07 | -0.01 | 1.752 | 1.020 | 88.94 | 18.7 |
| 8.7 | 1.70 | 2.18 | 1.93 | 0.01 | -0.04 | -0.02 | 3.64 | 3.59 | 3.32 | -0.10 | -0.12 | -0.02 | 1.725 | 1.019 | 89.88 | 18.5 |
| 8.8 | 1.85 | 2.03 | 2.00 | 0.03 | 0.04 | -0.01 | 3.59 | 3.55 | 3.22 | -0.11 | -0.20 | 0.00 | 1.721 | 1.003 | 89.43 | 18.1 |
| 8.9 | 1.78 | 1.93 | 2.06 | 0.04 | 0.18 | -0.06 | 3.63 | 3.48 | 3.33 | -0.11 | -0.16 | 0.02 | 1.717 | 1.013 | 91.39 | 18.4 |
| 9.0 | 1.77 | 1.95 | 1.98 | 0.04 | 0.23 | -0.09 | 3.56 | 3.37 | 3.37 | -0.11 | -0.02 | -0.06 | 1.706 | 1.006 | 91.75 | 18.2 |
| 9.1 | 1.71 | 2.00 | 1.90 | 0.06 | 0.16 | -0.02 | 3.60 | 3.42 | 3.37 | -0.13 | 0.06 | -0.10 | 1.704 | 1.017 | 93.79 | 18.3 |
| 9.2 | 1.63 | 1.93 | 1.88 | 0.13 | 0.12 | 0.00 | 3.48 | 3.48 | 3.33 | -0.12 | 0.04 | -0.05 | 1.688 | 1.017 | 94.85 | 18.3 |
| 9.3 | 1.70 | 1.84 | 1.86 | 0.15 | 0.15 | -0.03 | 3.41 | 3.46 | 3.38 | -0.03 | 0.06 | -0.06 | 1.683 | 1.016 | 95.76 | 18.2 |
| 9.4 | 1.73 | 1.82 | 1.77 | 0.08 | 0.12 | -0.01 | 3.49 | 3.46 | 3.41 | 0.03 | 0.14 | -0.09 | 1.681 | 1.026 | 97.79 | 18.4 |
| 9.5 | 1.61 | 1.78 | 1.67 | 0.02 | 0.04 | 0.04 | 3.45 | 3.47 | 3.40 | -0.01 | 0.15 | -0.07 | 1.660 | 1.035 | 99.68 | 18.5 |
| 9.6 | 1.74 | 1.71 | 1.57 | 0.03 | 0.00 | 0.03 | 3.34 | 3.50 | 3.32 | -0.03 | 0.12 | -0.03 | 1.651 | 1.026 | 99.79 | 18.3 |
| 9.7 | 1.86 | 1.59 | 1.57 | 0.04 | 0.00 | 0.01 | 3.57 | 3.43 | 3.21 | -0.04 | 0.11 | -0.01 | 1.653 | 1.029 | 101.21 | 18.4 |
| 9.8 | 1.62 | 1.65 | 1.62 | 0.03 | -0.03 | -0.05 | 3.71 | 3.35 | 3.20 | -0.03 | 0.11 | -0.04 | 1.647 | 1.039 | 103.20 | 18.5 |
| 9.9 | 1.55 | 1.68 | 1.62 | 0.02 | -0.03 | 0.01 | 3.66 | 3.43 | 3.23 | -0.06 | 0.11 | -0.08 | 1.646 | 1.045 | 104.87 | 18.6 |
| 10.0 | 1.47 | 1.60 | 1.58 | 0.06 | -0.11 | 0.02 | 3.75 | 3.48 | 3.25 | -0.06 | 0.10 | -0.04 | 1.639 | 1.066 | 108.01 | 19.1 |
| 10.1 | 1.25 | 1.58 | 1.55 | 0.06 | -0.12 | 0.02 | 3.75 | 3.49 | 3.26 | -0.01 | 0.02 | -0.03 | 1.621 | 1.080 | 110.55 | 19.3 |
| 10.2 | 1.15 | 1.52 | 1.49 | 0.01 | -0.09 | -0.02 | 3.59 | 3.60 | 3.25 | -0.03 | -0.02 | 0.01 | 1.602 | 1.087 | 112.34 | 19.4 |
| 10.3 | 1.16 | 1.32 | 1.48 | 0.05 | -0.07 | -0.07 | 3.53 | 3.62 | 3.24 | -0.08 | -0.02 | -0.05 | 1.586 | 1.093 | 114.08 | 19.5 |
| 10.4 | 1.13 | 1.24 | 1.47 | 0.09 | -0.08 | -0.02 | 3.51 | 3.55 | 3.26 | -0.02 | -0.05 | -0.10 | 1.573 | 1.093 | 115.22 | 19.5 |
| 10.5 | 1.10 | 1.14 | 1.41 | 0.03 | -0.04 | 0.03 | 3.54 | 3.53 | 3.31 | -0.02 | -0.09 | -0.09 | 1.563 | 1.107 | 117.83 | 19.8 |
| 10.6 | 1.01 | 1.05 | 1.33 | 0.05 | 0.03 | 0.03 | 3.55 | 3.39 | 3.30 | -0.05 | -0.08 | -0.04 | 1.537 | 1.111 | 119.35 | 19.9 |
| 10.7 | 0.87 | 1.13 | 1.27 | 0.06 | 0.03 | -0.01 | 3.52 | 3.33 | 3.27 | -0.05 | -0.05 | -0.02 | 1.522 | 1.108 | 120.18 | 19.8 |
| 10.8 | 0.79 | 1.13 | 1.25 | 0.08 | 0.06 | -0.07 | 3.38 | 3.43 | 3.24 | -0.04 | -0.03 | -0.05 | 1.512 | 1.108 | 121.26 | 19.8 |
| 10.9 | 0.81 | 1.00 | 1.21 | 0.10 | 0.07 | -0.06 | 3.30 | 3.47 | 3.24 | -0.02 | 0.00 | -0.14 | 1.499 | 1.113 | 122.95 | 19.9 |
| 11.0 | 0.83 | 0.88 | 1.21 | 0.10 | 0.04 | 0.02 | 3.28 | 3.39 | 3.20 | 0.03 | 0.06 | -0.15 | 1.484 | 1.108 | 123.55 | 19.8 |
| 11.1 | 0.81 | 0.85 | 1.25 | 0.06 | -0.04 | 0.04 | 3.29 | 3.33 | 3.25 | 0.06 | 0.03 | -0.14 | 1.483 | 1.110 | 124.85 | 19.8 |
| 11.2 | 0.78 | 0.79 | 1.17 | 0.01 | 0.00 | 0.10 | 3.27 | 3.28 | 3.36 | 0.07 | -0.02 | -0.16 | 1.474 | 1.121 | 127.24 | 20.1 |
| 11.3 | 0.74 | 0.80 | 1.02 | -0.05 | 0.02 | 0.15 | 3.30 | 3.22 | 3.36 | 0.03 | 0.01 | -0.10 | 1.458 | 1.129 | 129.28 | 20.3 |
| 11.4 | 0.63 | 0.80 | 0.98 | -0.04 | -0.01 | 0.14 | 3.28 | 3.23 | 3.29 | -0.06 | 0.02 | -0.02 | 1.443 | 1.132 | 130.76 | 20.4 |
| 11.5 | 0.55 | 0.74 | 0.93 | 0.03 | -0.04 | 0.08 | 3.16 | 3.26 | 3.31 | -0.06 | -0.01 | 0.01 | 1.426 | 1.137 | 132.48 | 20.6 |
| 11.6 | 0.62 | 0.67 | 0.88 | 0.03 | 0.00 | 0.04 | 3.06 | 3.18 | 3.28 | -0.04 | -0.07 | -0.03 | 1.410 | 1.125 | 132.29 | 20.3 |
| 11.7 | 0.71 | 0.71 | 0.87 | 0.03 | 0.07 | 0.06 | 3.10 | 3.15 | 3.31 | -0.05 | -0.05 | -0.06 | 1.422 | 1.121 | 132.98 | 20.2 |
| 11.8 | 0.70 | 0.68 | 0.74 | 0.07 | 0.07 | 0.11 | 3.24 | 3.24 | 3.36 | -0.07 | 0.00 | -0.07 | 1.425 | 1.151 | 137.65 | 20.9 |
| 11.9 | 0.52 | 0.56 | 0.64 | 0.11 | 0.11 | 0.14 | 3.34 | 3.23 | 3.30 | -0.02 | 0.03 | 0.03 | 1.398 | 1.176 | 141.89 | 21.7 |
| 12.0 | 0.33 | 0.50 | 0.57 | 0.08 | 0.03 | 0.03 | 3.24 | 3.17 | 3.29 | 0.04 | 0.13 | 0.03 | 1.367 | 1.183 | 143.94 | 21.9 |
| 12.1 | 0.26 | 0.47 | 0.48 | 0.03 | -0.06 | 0.05 | 3.11 | 3.18 | 3.22 | 0.02 | 0.05 | -0.04 | 1.341 | 1.182 | 144.99 | 22.0 |
| 12.2 | 0.29 | 0.34 | 0.45 | 0.03 | -0.01 | 0.05 | 3.00 | 3.18 | 3.20 | -0.01 | -0.01 | -0.03 | 1.324 | 1.180 | 145.94 | 22.1 |
| 12.3 | 0.30 | 0.24 | 0.33 | 0.06 | 0.01 | 0.11 | 3.01 | 3.05 | 3.16 | -0.01 | 0.02 | -0.09 | 1.300 | 1.183 | 147.49 | 22.3 |
| 12.4 | 0.27 | 0.28 | 0.29 | 0.07 | 0.03 | 0.21 | 2.99 | 2.94 | 3.03 | 0.00 | 0.04 | 0.01 | 1.280 | 1.166 | 146.58 | 22.0 |
| 12.5 | 0.26 | 0.30 | 0.32 | 0.06 | -0.02 | 0.14 | 2.99 | 2.97 | 3.00 | 0.02 | 0.11 | 0.12 | 1.283 | 1.164 | 147.45 | 21.9 |
| 12.6 | 0.19 | 0.22 | 0.28 | 0.03 | -0.11 | 0.04 | 3.01 | 2.94 | 3.03 | 0.02 | 0.05 | 0.10 | 1.272 | 1.177 | 150.35 | 22.3 |
| 12.7 | 0.08 | 0.22 | 0.16 | 0.05 | -0.09 | 0.04 | 2.99 | 2.89 | 3.00 | 0.00 | -0.02 | 0.05 | 1.249 | 1.185 | 152.52 | 22.7 |
| 12.8 | 0.01 | 0.21 | 0.10 | 0.05 | -0.04 | 0.06 | 2.87 | 2.90 | 2.88 | 0.04 | -0.05 | 0.06 | 1.224 | 1.179 | 153.00 | 22.8 |
| 12.9 | 0.07 | 0.13 | 0.12 | 0.02 | -0.02 | 0.05 | 2.80 | 2.89 | 2.79 | 0.03 | -0.03 | 0.08 | 1.212 | 1.167 | 152.62 | 22.5 |
| 13.0 | 0.06 | 0.10 | 0.13 | 0.02 | -0.02 | 0.04 | 2.89 | 2.83 | 2.79 | 0.01 | -0.04 | 0.09 | 1.211 | 1.170 | 154.19 | 22.6 |
| 13.1 | -0.09 | 0.10 | 0.07 | 0.06 | 0.00 | 0.01 | 2.87 | 2.83 | 2.73 | -0.01 | -0.04 | 0.08 | 1.191 | 1.180 | 156.69 | 23.1 |
| 13.5 | -0.29 | -0.13 | -0.03 | 0.01 | 0.01 | -0.02 | 2.61 | 2.83 | 2.74 | 0.06 | -0.06 | -0.01 | 1.136 | 1.201 | 164.34 | 24.4 |
| 14.0 | -0.42 | -0.34 | -0.22 | 0.02 | 0.00 | 0.02 | 2.49 | 2.47 | 2.52 | 0.04 | -0.05 | 0.04 | 1.046 | 1.191 | 169.04 | 25.4 |
| 14.5 | -0.42 | -0.55 | -0.40 | 0.03 | 0.01 | 0.00 | 2.05 | 2.16 | 2.29 | -0.02 | 0.02 | -0.03 | 0.936 | 1.156 | 169.88 | 26.4 |
| 15.0 | -0.56 | -0.58 | -0.54 | -0.01 | 0.00 | 0.05 | 1.80 | 1.85 | 1.94 | 0.09 | 0.05 | -0.04 | 0.833 | 1.118 | 170.02 | 27.7 |
| 15.5 | -0.46 | -0.50 | -0.53 | -0.02 | 0.04 | 0.03 | 1.51 | 1.64 | 1.66 | 0.04 | 0.03 | 0.00 | 0.768 | 1.042 | 163.75 | 27.1 |
| 16.0 | -0.38 | -0.52 | -0.47 | -0.02 | 0.02 | 0.04 | 1.37 | 1.44 | 1.39 | 0.01 | 0.01 | 0.04 | 0.713 | 0.982 | 159.28 | 26.9 |
| 16.5 | -0.39 | -0.42 | -0.39 | 0.00 | -0.02 | 0.00 | 1.24 | 1.16 | 1.28 | 0.00 | 0.04 | 0.00 | 0.667 | 0.919 | 153.70 | 26.4 |
| 17.0 | -0.31 | -0.36 | -0.33 | 0.00 | -0.02 | -0.01 | 1.10 | 1.08 | 1.17 | 0.03 | 0.01 | 0.02 | 0.646 | 0.866 | 149.15 | 25.3 |
| 17.5 | -0.23 | -0.22 | -0.27 | -0.03 | -0.03 | 0.00 | 1.02 | 0.99 | 1.00 | 0.02 | -0.01 | 0.01 | 0.629 | 0.797 | 141.43 | 23.5 |
| 18.0 | -0.21 | -0.21 | -0.27 | 0.01 | 0.00 | 0.00 | 0.86 | 0.91 | 0.93 | 0.01 | -0.03 | 0.01 | 0.592 | 0.760 | 138.62 | 23.9 |
| 18.5 | -0.11 | -0.10 | -0.14 | 0.00 | 0.00 | 0.00 | 0.84 | 0.84 | 0.85 | 0.02 | 0.01 | 0.03 | 0.605 | 0.697 | 130.72 | 21.0 |
| 19.0 | -0.11 | -0.10 | -0.09 | 0.00 | 0.01 | -0.01 | 0.78 | 0.78 | 0.79 | -0.02 | 0.01 | 0.00 | 0.588 | 0.667 | 128.50 | 20.8 |
| 19.5 | -0.11 | -0.09 | -0.08 | 0.01 | 0.00 | 0.00 | 0.76 | 0.76 | 0.75 | 0.01 | 0.00 | 0.02 | 0.578 | 0.653 | 129.09 | 20.7 |
| 20.0 | -0.05 | -0.07 | -0.07 | 0.00 | -0.01 | 0.00 | 0.68 | 0.67 | 0.72 | -0.01 | 0.00 | -0.01 | 0.561 | 0.616 | 124.89 | 20.3 |
| 20.5 | -0.07 | -0.03 | -0.05 | 0.01 | -0.01 | 0.01 | 0.60 | 0.60 | 0.60 | 0.00 | 0.00 | 0.00 | 0.526 | 0.573 | 119.00 | 20.8 |
| 21.0 | -0.04 | -0.01 | -0.03 | 0.00 | 0.00 | 0.00 | 0.51 | 0.53 | 0.55 | 0.02 | -0.01 | 0.00 | 0.503 | 0.528 | 112.46 | 20.8 |
| 21.5 | 0.03 | 0.03 | 0.00 | 0.00 | 0.00 | 0.00 | 0.47 | 0.49 | 0.49 | 0.00 | 0.00 | 0.01 | 0.502 | 0.482 | 104.96 | 19.3 |
| 22.0 | 0.05 | 0.06 | 0.07 | -0.02 | -0.01 | 0.00 | 0.48 | 0.47 | 0.46 | 0.01 | 0.01 | 0.00 | 0.516 | 0.454 | 101.25 | 17.6 |
| 22.5 | 0.07 | 0.07 | 0.07 | -0.01 | -0.01 | 0.01 | 0.39 | 0.42 | 0.43 | -0.01 | 0.00 | 0.00 | 0.494 | 0.417 | 95.17 | 17.9 |
| 23.0 | 0.11 | 0.10 | 0.09 | 0.00 | -0.01 | 0.00 | 0.35 | 0.36 | 0.37 | 0.01 | 0.00 | 0.00 | 0.489 | 0.370 | 86.26 | 16.9 |
| 23.5 | 0.14 | 0.13 | 0.12 | 0.00 | 0.00 | 0.00 | 0.32 | 0.32 | 0.32 | 0.00 | 0.00 | 0.00 | 0.487 | 0.330 | 78.50 | 16.1 |

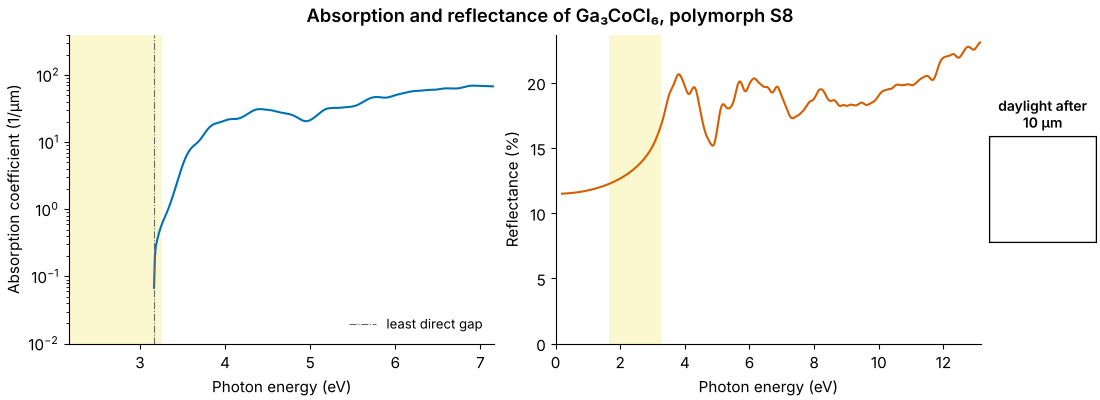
The absorption coefficient of the mean permittivity (left), and the reflectance face on as a mean over polarisations, smoothed by 0.05 eV (middle), moved up by 0.70 eV to HSE06's gap. Yellow marks the visible range. The square is the colour of daylight after 10 µm of the crystal, with no loss to reflection.

Daylight that has passed 10 µm of the crystal has the CIELAB coordinates L* 100, a* 0, b* 0, which is colourless. With no shift it has L* 97, a* -20, b* 127, which is yellow. Daylight and the eye are the CIE's standards, D65 and the observer of 1931. Excitons, which are left out, absorb below the gap, and so could colour it.

These are the most prominent peaks of the mean ε₂ between bands below 13 eV, after smoothing by 0.1 eV. The shares are those of the transitions within 0.25 eV of each, by the shells on which they start and end.

| Energy (eV) | ε₂ | Largest shares |
| --- | --- | --- |
| 4.38 | 3.05 | Co d → Co d 25%, Co d → Ga s 21% and Cl p → Co d 11% |
| 6.24 | 3.93 | Co d → Ga s 17%, Cl p → Ga s 17% and Cl p → Co d 13% |
| 8.18 | 3.79 | Cl p → Ga s 26%, Cl p → Ga p 14% and Cl p → Cl p 11% |


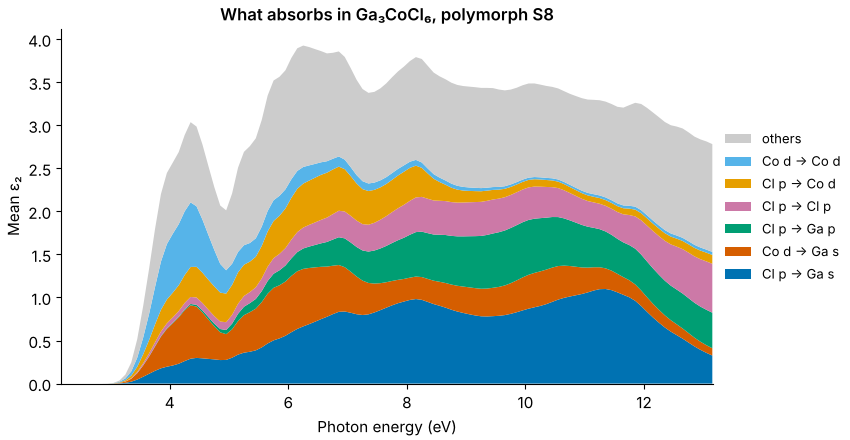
The mean ε₂, moved up by 0.70 eV to HSE06's gap, smoothed by 0.1 eV and split by the shells on which its transitions start and end. The shares are those at the coarser mesh's points, by the states' weights in the atoms' spheres.

#### Energy loss and films

A fast electron loses energy in proportion to −Im(1/ε), which peaks at a plasmon, where ε₁ passes through zero. A peak at which ε₁ stays far from zero comes from transitions between bands, and the main plasmon can lie above the range shown. Local fields, which are left out, move such peaks, and transitions above 30 eV count here only by their static part. The curve is highest near the end of its range, and isn't reliable there, since local fields can damp such a rise strongly and the calculated bands are running out.

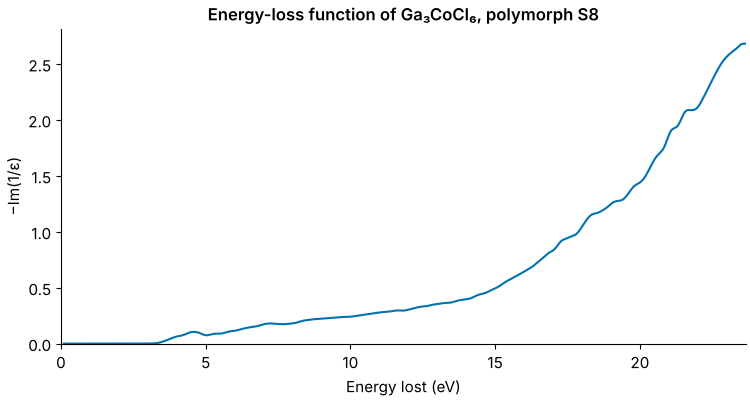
The loss function of the mean permittivity, as fast electrons would see it at small angles, moved up by 0.70 eV to HSE06's gap, smoothed by 0.1 eV.

A free-standing film of thickness d passes the share |(1 − r²) e^(iδ) / (1 − r² e^(2iδ))|² of the light, with r = (√ε − 1)/(√ε + 1) and δ = 2π √ε d/λ. The table gives it in %, for the mean permittivity.

| Wavelength (nm) | 50 nm | 200 nm | 1000 nm |
| --- | --- | --- | --- |
| 193 | 3.8 | 0.0 | 0.0 |
| 248 | 27.9 | 1.0 | 0.0 |
| 355 | 50.0 | 31.6 | 0.9 |
| 405 | 54.8 | 68.0 | 61.5 |
| 486 | 58.4 | 78.1 | 97.5 |
| 589 | 64.5 | 60.7 | 83.6 |
| 656 | 68.3 | 72.3 | 63.5 |
| 1064 | 83.5 | 79.0 | 89.1 |
| 1550 | 91.2 | 62.8 | 66.4 |
| 2500 | 96.4 | 70.0 | 66.4 |

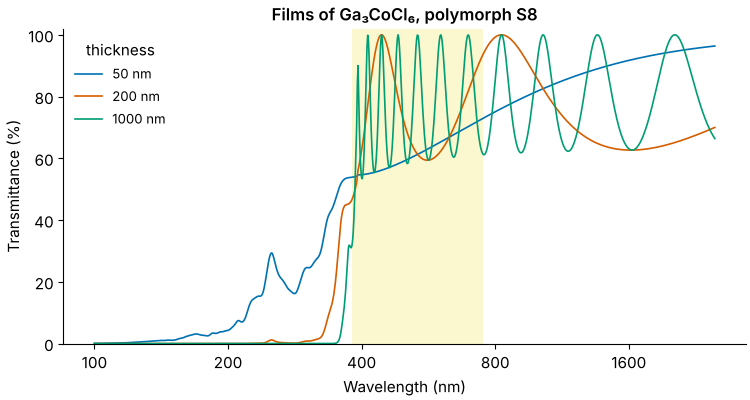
The transmittance of free-standing films of fine grains, with their interference fringes, moved up by 0.70 eV to HSE06's gap. Yellow marks the visible range.

#### Refractive index

Under the gap the principal indices are the roots of the tensor's eigenvalues, and the birefringence is the greatest less the least. The lattice's part, which lowers the index in the infrared, is left out.

| Wavelength (nm) | Least | Middle | Greatest | Mean | Birefringence |
| --- | --- | --- | --- | --- | --- |
| 405 | 2.232 | 2.319 | 2.327 | 2.293 | 0.094 |
| 486 | 2.137 | 2.188 | 2.192 | 2.172 | 0.055 |
| 589 | 2.087 | 2.127 | 2.131 | 2.115 | 0.044 |
| 656 | 2.069 | 2.105 | 2.109 | 2.095 | 0.040 |
| 1064 | 2.028 | 2.058 | 2.062 | 2.049 | 0.034 |
| 1550 | 2.016 | 2.044 | 2.048 | 2.036 | 0.032 |
| 2500 | 2.010 | 2.037 | 2.041 | 2.029 | 0.031 |
| 5000 | 2.007 | 2.034 | 2.038 | 2.026 | 0.031 |

The Abbe number is (n₅₈₉ − 1)/(n₄₈₆ − n₆₅₆) = 1.1148/0.07779 = 14. Infrared phonons and excitons, which are missing, would both lower it.

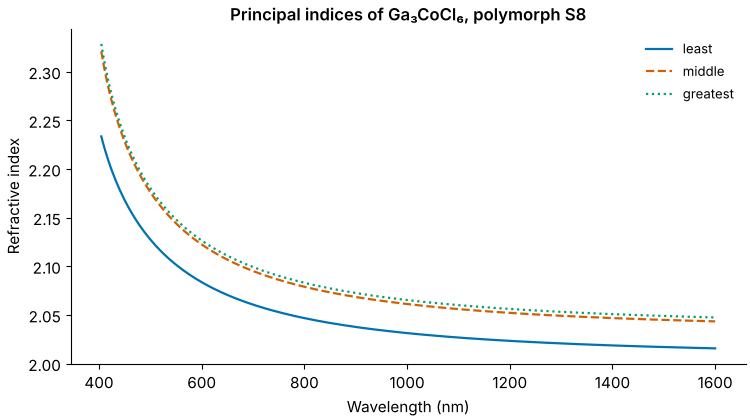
The three principal refractive indices where the crystal doesn't absorb by direct transitions, moved up by 0.70 eV to HSE06's gap. The lattice's part is left out.

Up to 2.37 eV the mean permittivity fits Sellmeier's form n² = 2.5268 + 1.5746 λ²/(λ² − 0.06625), with λ in µm, and misses by 2.8e-04 as a root mean square. From it come the group index, n − λ dn/dλ, and the dispersion of the group velocity, λ³/(2πc²) d²n/dλ². The lattice's part, which turns the dispersion negative in the infrared, is left out.

| Wavelength (nm) | Index | Group index | Dispersion (fs²/mm) |
| --- | --- | --- | --- |
| 589 | 2.115 | 2.332 | 870 |
| 656 | 2.095 | 2.256 | 686 |
| 1064 | 2.049 | 2.100 | 308 |
| 1550 | 2.036 | 2.059 | 192 |
| 2500 | 2.029 | 2.038 | 113 |

#### As a solar absorber

A film of thickness d with a mirror behind it absorbs the share 1 − exp(−2αd) of each energy in the standard spectrum AM1.5G (ASTM G173, 1000 W/m²), which gives its short-circuit current J. Its dark current is taken as the emission of a perfect absorber with its gap of 3.1653 eV, without spin–orbit coupling, at 300 K: J₀ = 2πq (kT)³ (x² + 2x + 2) exp(−x)/(h³c²) = 2.79e-47 mA/cm², with q the electron's charge and x the gap over kT. So a weak edge lowers the current, and isn't allowed to raise the open-circuit voltage, V = kT ln(J/J₀ + 1)/q. The efficiency is the greatest power on the diode's curve, J × V × the fill factor, over the sunlight's. All the sunlight above the gap would give 1.2 mA/cm² and 3.0%, which is Shockley and Queisser's limit. Defects, reflection and transport are left out.

| Thickness (nm) | J (mA/cm²) | Share of the light above the gap (%) | V (V) | Fill factor | Efficiency (%) |
| --- | --- | --- | --- | --- | --- |
| 50 | 0.36 | 31 | 2.745 | 0.947 | 0.9 |
| 100 | 0.52 | 45 | 2.754 | 0.947 | 1.3 |
| 200 | 0.67 | 58 | 2.761 | 0.947 | 1.8 |
| 500 | 0.86 | 75 | 2.767 | 0.947 | 2.3 |
| 1000 | 0.99 | 86 | 2.771 | 0.947 | 2.6 |
| 2000 | 1.09 | 94 | 2.773 | 0.948 | 2.9 |
| 5000 | 1.14 | 99 | 2.775 | 0.948 | 3.0 |

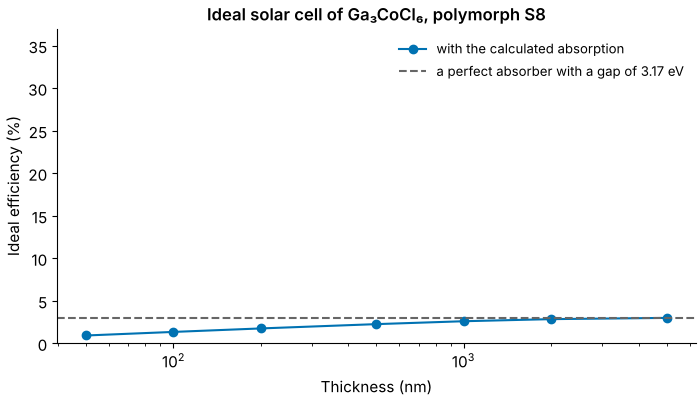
An ideal solar cell's efficiency against the film's thickness, with two passes of the light and a perfect absorber's dark current.

#### Error bars

Each value was found again from the coarser mesh's spectrum, and with the gap raised by its own error bar. Its error bar is the root of the sum of the two changes' squares. That covers the sampling of the Brillouin zone alone. The last column has each value with r²SCAN+rVV10+U's own gap, and so shows how much it hangs on the functional. Neither covers excitons, local fields or the lattice's motion.

|  | Finer mesh | Coarser mesh | Gap raised by its error bar | ± | With no shift |
| --- | --- | --- | --- | --- | --- |
| Mean electronic permittivity after the shift | 4.101 | 4.187 | 4.092 | 0.087 | 4.436 |
| Least principal permittivity | 4.024 | 4.087 | 4.015 | 0.063 | 4.341 |
| Greatest principal permittivity | 4.148 | 4.268 | 4.138 | 0.120 | 4.494 |
| Mean index at 589 nm | 2.1148 | 2.1413 | 2.1113 | 0.0268 | 2.2589 |
| Birefringence at 589 nm without local fields | 0.0435 | 0.0619 | 0.0431 | 0.0184 | 0.0693 |
| Abbe number | 14.3 | 13.7 | 14.6 | 0.7 | – |
| Energy at which absorption first reaches 1 per µm (eV) | 3.330 | 3.281 | 3.351 | 0.054 | 2.660 |
| Absorption 0.5 eV above the least direct gap (1/µm) | 9.63 | 10.75 | 9.70 | 1.12 | 7.70 |
| Absorption 1 eV above the least direct gap (1/µm) | 22.69 | 21.81 | 22.82 | 0.89 | 18.66 |
| Ideal solar efficiency of a 500 nm film (%) | 2.26 | 2.52 | 2.15 | 0.28 | 9.93 |
| Ideal solar efficiency of a 2 µm film (%) | 2.85 | 2.98 | 2.72 | 0.18 | 12.30 |
| Solar limit of a perfect absorber with the same gap (%) | 3.04 | 3.04 | 2.89 | 0.15 | 13.27 |
| Reflectance at 589 nm (%) | 12.81 | 13.20 | 12.76 | 0.39 | 14.92 |

The error bar of HSE06's gaps is the 0.0220 eV between its two meshes, and covers the mesh alone.

#### Limits

The shift rests on HSE06. Another hybrid can give another gap, which the error bars don't cover.

Local fields differ between the axes, so they can change the birefringence by far more than its error bar here. A self-consistent response to a field includes them, and this spectrum doesn't.

Gaussians at a few k-points give the absorption just above the edge as separate bumps, and what they spill under the least direct gap is cut from ε₂ but kept in ε₁. So the onset and any thin film's efficiency are rough.

Transitions within an open shell (d–d or f–f), which are weak but can set a crystal's colour, aren't described by independent electrons. Nor are the multiplets and the pull of a hole left in such a shell, so an edge that starts on one is rough.

## Carrier masses of Ga3CoCl6 (S8)

The bands are VASP's, in r²SCAN, with a Hubbard U where the polymorph has one.

The values are those of state S8, which stands for the polymorph.

### The bands

The cell, in Å, is the one relaxed in r²SCAN+rVV10, with 40 atoms. Tensors below are in its Cartesian frame, directions in square brackets are the nearest short multiples of its vectors, within 8°, and k-points are fractions of its reciprocal vectors.

```
   10.1064     0.0000     0.0000
    4.1066     9.8466     0.0000
    1.3535     4.7045     9.6730
```

The density was found in r²SCAN+U without spin–orbit coupling, in VASP, with plane waves to 500 eV on a 3×3×3 mesh. rVV10, which serves the forces, is left out. U − J is 2.4 eV on Co d, as fixed by matching HSE06's moment in this compound. The moments were started parallel, which needn't be the lowest order, and the cell ended with 6.0 μB. That state is kept at every temperature. That parts the two spins' edges by 6 meV for holes and 223 meV for electrons. Once heat disorders the moments both spins would count alike, which can double a band's effective density of states and add up to (k/e) ln 2 to the size of its Seebeck coefficient.

VASP printed these iterations, with the energy, its change and the residuals:

```
       N       E                     dE             d eps       ncg     rms          rms(c)
DAV:   1     0.464434010935E+04    0.46443E+04   -0.19285E+05 23640   0.208E+03
DAV:   2     0.384365434450E+03   -0.42600E+04   -0.40520E+04 21585   0.797E+02
DAV:   3    -0.405702463502E+03   -0.79007E+03   -0.76444E+03 23940   0.354E+02
DAV:   4    -0.481664609281E+03   -0.75962E+02   -0.74930E+02 26670   0.136E+02
DAV:   5    -0.485431557769E+03   -0.37669E+01   -0.37104E+01 20715   0.224E+01
DAV:   6    -0.486055822272E+03   -0.62426E+00   -0.62047E+00 26640   0.117E+01    0.489E+01
DAV:   7    -0.374267488625E+03    0.11179E+03   -0.20035E+02 22545   0.167E+02    0.344E+01
DAV:   8    -0.370962565095E+03    0.33049E+01   -0.32326E+01 24600   0.120E+02    0.157E+01
DAV:   9    -0.372452673306E+03   -0.14901E+01   -0.57621E+00 26145   0.233E+01    0.124E+01
DAV:  10    -0.373555646137E+03   -0.11030E+01   -0.22807E+00 26445   0.236E+01    0.863E+00
DAV:  11    -0.373693973271E+03   -0.13833E+00   -0.25765E+00 25695   0.224E+01    0.513E+00
DAV:  12    -0.374037319694E+03   -0.34335E+00   -0.56146E-01 23370   0.110E+01    0.412E+00
DAV:  13    -0.374209702312E+03   -0.17238E+00   -0.17199E-01 26610   0.538E+00    0.392E+00
DAV:  14    -0.374235338998E+03   -0.25637E-01   -0.42724E-02 25560   0.213E+00    0.415E+00
DAV:  15    -0.374247481042E+03   -0.12142E-01   -0.14005E-02 26490   0.125E+00    0.524E+00
DAV:  16    -0.374282657733E+03   -0.35177E-01   -0.19160E-01 25440   0.610E+00    0.752E-01
DAV:  17    -0.374286353448E+03   -0.36957E-02   -0.38436E-02 22515   0.108E+00    0.110E+00
DAV:  18    -0.374286592973E+03   -0.23953E-03   -0.55079E-03 24960   0.379E-01    0.159E+00
DAV:  19    -0.374286663571E+03   -0.70598E-04   -0.14164E-03 17745   0.198E-01    0.186E+00
DAV:  20    -0.374286609491E+03    0.54080E-04   -0.62057E-04 15210   0.411E-01    0.159E+00
DAV:  21    -0.374286100465E+03    0.50903E-03   -0.17931E-03 16485   0.781E-01    0.538E-01
DAV:  22    -0.374284670086E+03    0.14304E-02   -0.52836E-03 23520   0.107E+00    0.122E+00
DAV:  23    -0.374284798640E+03   -0.12855E-03   -0.14175E-03 19515   0.363E-01    0.122E+00
DAV:  24    -0.374284947100E+03   -0.14846E-03   -0.20654E-04 11355   0.196E-01    0.118E+00
DAV:  25    -0.374285408828E+03   -0.46173E-03   -0.14206E-04 10215   0.278E-01    0.994E-01
DAV:  26    -0.374286375800E+03   -0.96697E-03   -0.65445E-04 14010   0.487E-01    0.612E-01
DAV:  27    -0.374287317566E+03   -0.94177E-03   -0.79496E-04 14610   0.335E-01    0.258E-01
DAV:  28    -0.374287994120E+03   -0.67655E-03   -0.80662E-04 13185   0.420E-01    0.723E-02
DAV:  29    -0.374287818281E+03    0.17584E-03   -0.23016E-04 10485   0.275E-01    0.107E-01
DAV:  30    -0.374288209068E+03   -0.39079E-03   -0.26251E-04 11010   0.218E-01    0.683E-02
DAV:  31    -0.374288389192E+03   -0.18012E-03   -0.12530E-04 10110   0.169E-01    0.140E-01
DAV:  32    -0.374288196639E+03    0.19255E-03   -0.93358E-05  9945   0.162E-01    0.390E-02
DAV:  33    -0.374288248737E+03   -0.52098E-04   -0.83769E-05  9810   0.107E-01    0.540E-02
DAV:  34    -0.374288200878E+03    0.47860E-04   -0.86180E-05  9870   0.972E-02    0.238E-02
DAV:  35    -0.374288122801E+03    0.78077E-04   -0.71325E-05  9030   0.902E-02    0.323E-02
DAV:  36    -0.374288090768E+03    0.32032E-04   -0.71116E-05  9240   0.115E-01    0.560E-02
DAV:  37    -0.374288096858E+03   -0.60898E-05   -0.44453E-05  8685   0.788E-02
   1 F= -.37428810E+03 E0= -.37428810E+03  d E =-.142227E-36  mag=     6.0000
```

Transport needs the bands' slopes within a few kT of each edge, which a uniform mesh smooths over where a valley is narrow. So the levels were found on a 6×6×4 mesh. No band bends sharply enough near an edge to need a finer spacing there. The mesh has 76 distinct k-points. 35 valence and 14 conduction levels come within 1.2 eV of the edges, and BoltzTraP2 fitted each by a Fourier series that reaches 103 Å in real space. The density, the levels and the fit took 6595 s on 60 CPUs (Intel Xeon).

These are the levels in eV that VASP returned at those k-points, beginning with the nearest to either edge. V1 is the highest valence level and C1 the lowest conduction level.

| k | V3 | V2 | V1 | C1 | C2 | C3 |
| --- | --- | --- | --- | --- | --- | --- |
| (0.5, 0.5, 0.5) | 1.5361 | 1.7429 | 1.7440 | 4.2970 | 4.3864 | 4.4340 |
| (0, 0, 0) | 1.5427 | 1.8184 | 1.8247 | 4.2984 | 4.3653 | 4.4074 |
| (0.167, 0.167, 0) | 1.5252 | 1.8005 | 1.8073 | 4.2979 | 4.3704 | 4.4137 |
| (0.333, 0.333, 0.25) | 1.5322 | 1.7690 | 1.7713 | 4.2988 | 4.3827 | 4.4271 |
| (0.333, 0.333, 0.5) | 1.5331 | 1.7442 | 1.7446 | 4.3007 | 4.3824 | 4.4301 |
| (0.5, 0.333, 0.5) | 1.5426 | 1.7471 | 1.7479 | 4.3012 | 4.3727 | 4.4319 |
| (0.167, 0.167, 0.25) | 1.5417 | 1.7852 | 1.7892 | 4.3018 | 4.3709 | 4.4199 |
| (0.333, 0.167, 0.25) | 1.5401 | 1.7902 | 1.7921 | 4.3019 | 4.3665 | 4.4284 |
| (0.333, 0.333, 0) | 1.4988 | 1.7676 | 1.7744 | 4.3019 | 4.3793 | 4.4196 |
| (0.5, 0.5, 0.25) | 1.5147 | 1.7476 | 1.7501 | 4.3020 | 4.3874 | 4.4235 |
| (0.5, 0.333, 0.25) | 1.5176 | 1.7631 | 1.7646 | 4.3029 | 4.3754 | 4.4377 |
| (0.333, 0.167, 0) | 1.5003 | 1.7950 | 1.8030 | 4.3035 | 4.3709 | 4.4144 |
| (0.167, 0.167, −0.25) | 1.5000 | 1.7600 | 1.7650 | 4.3036 | 4.3721 | 4.4167 |
| (0, 0.167, 0) | 1.5470 | 1.7978 | 1.8035 | 4.3038 | 4.3612 | 4.4241 |
| (0.167, 0, 0) | 1.5294 | 1.8103 | 1.8174 | 4.3039 | 4.3618 | 4.4180 |
| (0.333, 0.333, −0.25) | 1.5016 | 1.7409 | 1.7450 | 4.3042 | 4.3796 | 4.4217 |
| (0, 0, 0.25) | 1.5224 | 1.7832 | 1.7882 | 4.3045 | 4.3676 | 4.4127 |
| (0.333, 0.5, 0.5) | 1.5340 | 1.7313 | 1.7314 | 4.3049 | 4.3745 | 4.4587 |
| (0.167, 0, 0.25) | 1.5520 | 1.7936 | 1.7963 | 4.3052 | 4.3595 | 4.4280 |
| (0, 0.167, −0.25) | 1.5351 | 1.7671 | 1.7700 | 4.3057 | 4.3622 | 4.4335 |
| (0.333, 0.167, 0.5) | 1.5429 | 1.7619 | 1.7619 | 4.3061 | 4.3687 | 4.4170 |
| (0.333, 0.5, 0.25) | 1.5366 | 1.7497 | 1.7529 | 4.3064 | 4.3774 | 4.4395 |
| (0.5, 0.5, 0) | 1.4884 | 1.7523 | 1.7589 | 4.3065 | 4.3811 | 4.4208 |
| (0.167, 0.333, 0) | 1.5321 | 1.7727 | 1.7775 | 4.3067 | 4.3692 | 4.4411 |
| (0.167, 0.167, 0.5) | 1.5170 | 1.7503 | 1.7520 | 4.3069 | 4.3762 | 4.4204 |
| (0.5, 0.333, −0.25) | 1.5240 | 1.7518 | 1.7565 | 4.3073 | 4.3761 | 4.4058 |
| (0.333, 0.167, −0.25) | 1.5065 | 1.7667 | 1.7727 | 4.3076 | 4.3705 | 4.4031 |
| (0.167, 0.333, 0.25) | 1.5415 | 1.7528 | 1.7572 | 4.3083 | 4.3716 | 4.4468 |
| (0.5, 0.333, 0) | 1.4930 | 1.7689 | 1.7754 | 4.3086 | 4.3763 | 4.4177 |
| (0, 0, 0.5) | 1.5019 | 1.7556 | 1.7587 | 4.3091 | 4.3744 | 4.4156 |
| (0.167, 0.333, −0.25) | 1.5098 | 1.7399 | 1.7425 | 4.3096 | 4.3691 | 4.4484 |
| (0.167, 0, −0.25) | 1.4998 | 1.7773 | 1.7837 | 4.3097 | 4.3657 | 4.4150 |
| (0.333, 0.5, −0.25) | 1.5046 | 1.7392 | 1.7411 | 4.3097 | 4.3751 | 4.4549 |
| (0.167, 0, 0.5) | 1.5256 | 1.7624 | 1.7647 | 4.3102 | 4.3670 | 4.4226 |
| (0.167, −0.167, 0.25) | 1.5666 | 1.7830 | 1.7847 | 4.3103 | 4.3548 | 4.4454 |
| (0, 0.167, 0.25) | 1.5228 | 1.7649 | 1.7715 | 4.3109 | 4.3644 | 4.4277 |
| (0.333, 0.5, 0) | 1.5081 | 1.7584 | 1.7634 | 4.3112 | 4.3749 | 4.4401 |
| (0.167, 0.333, 0.5) | 1.5188 | 1.7277 | 1.7294 | 4.3114 | 4.3721 | 4.4514 |
| (0.333, −0.333, 0.5) | 1.5459 | 1.7336 | 1.7342 | 4.3114 | 4.3595 | 4.4590 |
| (0.5, 0.167, 0.25) | 1.5263 | 1.7772 | 1.7795 | 4.3118 | 4.3561 | 4.4425 |
| (0.5, 0.167, 0.5) | 1.5592 | 1.7681 | 1.7684 | 4.3118 | 4.3541 | 4.4190 |
| (0, 0.167, 0.5) | 1.5075 | 1.7452 | 1.7486 | 4.3119 | 4.3682 | 4.4327 |
| (0.333, 0, 0.25) | 1.5541 | 1.7974 | 1.7996 | 4.3122 | 4.3515 | 4.4339 |
| (0.333, −0.333, 0.25) | 1.5550 | 1.7630 | 1.7661 | 4.3132 | 4.3642 | 4.4292 |
| (0.167, −0.167, 0.5) | 1.5360 | 1.7506 | 1.7533 | 4.3147 | 4.3582 | 4.4472 |
| (0.333, 0, 0.5) | 1.5570 | 1.7777 | 1.7783 | 4.3148 | 4.3539 | 4.4192 |
| (0.5, 0.167, −0.25) | 1.5367 | 1.7813 | 1.7861 | 4.3150 | 4.3591 | 4.4031 |
| (0.333, −0.167, 0.25) | 1.5636 | 1.7903 | 1.7929 | 4.3153 | 4.3533 | 4.4267 |
| (0.333, −0.167, 0.5) | 1.5593 | 1.7624 | 1.7631 | 4.3153 | 4.3511 | 4.4374 |
| (0.333, 0, 0) | 1.5061 | 1.7980 | 1.8063 | 4.3156 | 4.3558 | 4.4316 |
| (0.167, −0.333, 0.25) | 1.5690 | 1.7619 | 1.7633 | 4.3156 | 4.3604 | 4.4615 |
| (0.5, 0.167, 0) | 1.4961 | 1.7895 | 1.7975 | 4.3158 | 4.3614 | 4.4275 |
| (0, 0.333, −0.25) | 1.5471 | 1.7496 | 1.7509 | 4.3161 | 4.3597 | 4.4639 |
| (0.167, −0.167, 0) | 1.5395 | 1.7908 | 1.7962 | 4.3165 | 4.3541 | 4.4391 |
| (0.167, 0.5, 0.25) | 1.5537 | 1.7409 | 1.7439 | 4.3171 | 4.3673 | 4.4717 |
| (0.333, 0, −0.25) | 1.5122 | 1.7810 | 1.7867 | 4.3172 | 4.3559 | 4.4215 |
| (0.333, −0.333, −0.25) | 1.5080 | 1.7449 | 1.7471 | 4.3179 | 4.3614 | 4.4667 |
| (0.5, 0, 0.5) | 1.5684 | 1.7857 | 1.7860 | 4.3188 | 4.3471 | 4.4095 |
| (0.5, 0, 0.25) | 1.5363 | 1.7907 | 1.7946 | 4.3189 | 4.3500 | 4.4244 |
| (0, 0.333, 0) | 1.5584 | 1.7789 | 1.7816 | 4.3192 | 4.3577 | 4.4561 |
| (0.5, 0, 0) | 1.4956 | 1.7931 | 1.8022 | 4.3212 | 4.3541 | 4.4340 |
| (0.167, −0.333, 0.5) | 1.5352 | 1.7162 | 1.7188 | 4.3201 | 4.3579 | 4.4775 |
| (0.167, 0.5, 0.5) | 1.5257 | 1.7059 | 1.7082 | 4.3203 | 4.3632 | 4.4874 |
| (0.333, −0.333, 0) | 1.5172 | 1.7753 | 1.7799 | 4.3203 | 4.3637 | 4.4447 |
| (0.167, −0.167, −0.25) | 1.5064 | 1.7534 | 1.7597 | 4.3210 | 4.3568 | 4.4431 |
| (0, 0.333, 0.5) | 1.5156 | 1.7142 | 1.7175 | 4.3215 | 4.3612 | 4.4701 |
| (0.167, 0.5, 0) | 1.5467 | 1.7712 | 1.7736 | 4.3217 | 4.3633 | 4.4718 |
| (0.333, −0.167, −0.25) | 1.5116 | 1.7603 | 1.7644 | 4.3221 | 4.3523 | 4.4504 |
| (0.333, −0.167, 0) | 1.5138 | 1.7880 | 1.7946 | 4.3227 | 4.3540 | 4.4415 |
| (0.167, 0.5, −0.25) | 1.5153 | 1.7317 | 1.7336 | 4.3236 | 4.3624 | 4.4821 |
| (0, 0.333, 0.25) | 1.5315 | 1.7303 | 1.7357 | 4.3237 | 4.3610 | 4.4615 |
| (0.167, −0.333, 0) | 1.5490 | 1.7803 | 1.7831 | 4.3257 | 4.3563 | 4.4649 |
| (0, 0.5, 0.25) | 1.5433 | 1.7310 | 1.7333 | 4.3270 | 4.3603 | 4.4867 |
| (0, 0.5, 0.5) | 1.5178 | 1.6935 | 1.6973 | 4.3286 | 4.3587 | 4.4949 |
| (0, 0.5, 0) | 1.5661 | 1.7779 | 1.7791 | 4.3287 | 4.3562 | 4.4850 |
| (0.167, −0.333, −0.25) | 1.5120 | 1.7292 | 1.7330 | 4.3293 | 4.3565 | 4.4742 |

BoltzTraP2 returned 1.8247 eV for the valence band's top and 4.2970 eV for the conduction band's bottom. Their difference is a gap of 2.472 eV, against 1.445 eV in the run that relaxed the cell, which had rVV10 and other settings, and no Hubbard term. The gap is left as it is, with no hybrid's correction.

A series can swing between its points, so 32 further k-points beside the edges were calculated and kept out of the fit:

| k | V1 calculated | V1 fitted | C1 calculated | C1 fitted |
| --- | --- | --- | --- | --- |
| (0.007, 0.007, −0.007) | 1.8246 | 1.8246 | 4.2984 | 4.2984 |
| (−0.019, 0.035, 0.039) | 1.8217 | 1.8217 | 4.2993 | 4.2994 |
| (0.047, −0.016, 0.024) | 1.8234 | 1.8230 | 4.2991 | 4.2991 |
| (−0.038, 0.009, 0.102) | 1.8149 | 1.8148 | 4.3006 | 4.3006 |
| (0.007, 0.174, −0.007) | 1.8025 | 1.8025 | 4.3037 | 4.3037 |
| (−0.019, 0.202, 0.039) | 1.7940 | 1.7943 | 4.3089 | 4.3088 |
| (0.047, 0.151, 0.024) | 1.8088 | 1.8086 | 4.3006 | 4.3005 |
| (−0.038, 0.176, 0.102) | 1.7896 | 1.7905 | 4.3102 | 4.3100 |
| (0.174, 0.007, −0.007) | 1.8169 | 1.8170 | 4.3040 | 4.3040 |
| (0.148, 0.035, 0.039) | 1.8215 | 1.8208 | 4.3006 | 4.3006 |
| (0.214, −0.016, 0.024) | 1.8138 | 1.8136 | 4.3078 | 4.3079 |
| (0.129, 0.009, 0.102) | 1.8186 | 1.8173 | 4.3012 | 4.3013 |
| (0.174, 0.174, −0.007) | 1.8053 | 1.8054 | 4.2980 | 4.2980 |
| (0.148, 0.202, 0.039) | 1.8027 | 1.8022 | 4.2989 | 4.2988 |
| (0.214, 0.151, 0.024) | 1.8109 | 1.8105 | 4.2984 | 4.2984 |
| (0.129, 0.176, 0.102) | 1.8055 | 1.8044 | 4.2994 | 4.2995 |
| (0.341, 0.007, −0.007) | 1.8060 | 1.8060 | 4.3157 | 4.3157 |
| (0.315, 0.035, 0.039) | 1.8105 | 1.8101 | 4.3110 | 4.3111 |
| (0.381, −0.016, 0.024) | 1.8045 | 1.8044 | 4.3188 | 4.3187 |
| (0.295, 0.009, 0.102) | 1.8109 | 1.8102 | 4.3107 | 4.3108 |
| (0.341, 0.34, 0.243) | 1.7711 | 1.7710 | 4.2989 | 4.2989 |
| (0.315, 0.368, 0.289) | 1.7610 | 1.7612 | 4.3003 | 4.3003 |
| (0.381, 0.318, 0.274) | 1.7711 | 1.7711 | 4.2982 | 4.2982 |
| (0.295, 0.343, 0.352) | 1.7557 | 1.7561 | 4.3007 | 4.3007 |
| (0.341, 0.34, 0.493) | 1.7451 | 1.7451 | 4.3004 | 4.3003 |
| (0.315, 0.368, −0.461) | 1.7376 | 1.7374 | 4.3026 | 4.3025 |
| (0.381, 0.318, −0.476) | 1.7468 | 1.7468 | 4.3003 | 4.3003 |
| (0.295, 0.343, −0.398) | 1.7364 | 1.7360 | 4.3041 | 4.3040 |
| (−0.493, −0.493, 0.493) | 1.7440 | 1.7440 | 4.2971 | 4.2970 |
| (0.481, −0.465, −0.461) | 1.7442 | 1.7441 | 4.2976 | 4.2976 |
| (−0.453, 0.484, −0.476) | 1.7428 | 1.7428 | 4.2980 | 4.2980 |
| (0.462, −0.491, −0.398) | 1.7435 | 1.7434 | 4.2987 | 4.2987 |

Over all the bands, weighted by how near each level is to its edge, the root mean square miss is 0.8 meV. The series doesn't overshoot the calculated edges.

### Valleys and band edges

A valley is a minimum of a band's distance from the gap. Minima with a barrier of under 15 meV between them count as one valley, which is placed at a point of symmetry if it holds one, and its depth is that of its lowest point. These lie within 0.3 eV of their edge. Copies are those that symmetry makes, less any that are joined in that way, and more copies or bands hold more carriers at the same energy. Each band here holds one electron to a cell, since the two spins are counted apart.

| Carriers | k | Depth (eV) | Copies | Bands |
| --- | --- | --- | --- | --- |
| holes | (0, 0, 0) | 0.000 | 1 | 2 |
| holes | (0.5, 0, 0.5) | 0.253 | 1 | 2 |
| electrons | (0.5, 0.5, 0.5) | 0.000 | 1 | 1 |
| electrons | (0.5, 0, 0.5) | 0.050 | 1 | 1 |
| electrons | (0, 0, 0) | 0.102 | 1 | 1 |
| electrons | (0.5, 0, 0.5) | 0.223 | 1 | 1 |
| electrons | (0.5, 0, 0.5) | 0.286 | 1 | 1 |
| electrons | (0.5, 0.5, 0) | 0.291 | 1 | 1 |

The highest valence band is 0.13 eV wide among the calculated points, and the lowest conduction band 0.03 eV.

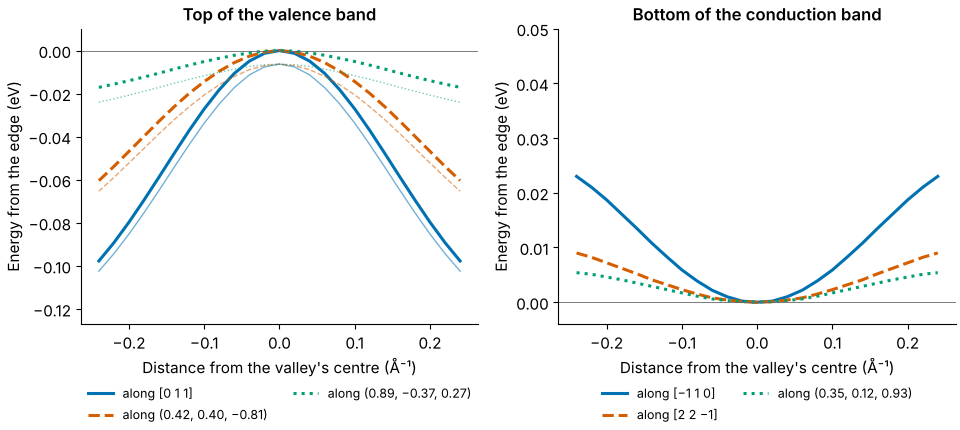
The interpolated bands of Ga3CoCl6 (S8) near each edge, in r²SCAN+U, along the three principal axes of that side's conductivity. Thick lines are the band at the edge, and thin ones any of the next three that come into view. The two panels have their own scales.

The band at the holes' edge, in eV from that edge, through k = (0, 0, 0):

| Distance (Å⁻¹) | Along [0 1 1] | Along (0.42, 0.40, −0.81) | Along (0.89, −0.37, 0.27) |
| --- | --- | --- | --- |
| −0.24 | −0.0977 | −0.0604 | −0.0171 |
| −0.22 | −0.0892 | −0.0538 | −0.0156 |
| −0.20 | −0.0797 | −0.0468 | −0.0140 |
| −0.18 | −0.0694 | −0.0398 | −0.0123 |
| −0.16 | −0.0587 | −0.0328 | −0.0105 |
| −0.14 | −0.0478 | −0.0261 | −0.0086 |
| −0.12 | −0.0371 | −0.0199 | −0.0068 |
| −0.10 | −0.0271 | −0.0144 | −0.0051 |
| −0.08 | −0.0182 | −0.0096 | −0.0036 |
| −0.06 | −0.0106 | −0.0056 | −0.0022 |
| −0.04 | −0.0049 | −0.0026 | −0.0011 |
| −0.02 | −0.0013 | −0.0007 | −0.0003 |
| 0.00 | 0.0000 | 0.0000 | 0.0000 |
| 0.02 | −0.0013 | −0.0007 | −0.0003 |
| 0.04 | −0.0049 | −0.0026 | −0.0011 |
| 0.06 | −0.0106 | −0.0056 | −0.0022 |
| 0.08 | −0.0182 | −0.0096 | −0.0036 |
| 0.10 | −0.0271 | −0.0144 | −0.0051 |
| 0.12 | −0.0371 | −0.0199 | −0.0068 |
| 0.14 | −0.0478 | −0.0261 | −0.0086 |
| 0.16 | −0.0587 | −0.0328 | −0.0105 |
| 0.18 | −0.0694 | −0.0398 | −0.0123 |
| 0.20 | −0.0797 | −0.0468 | −0.0140 |
| 0.22 | −0.0892 | −0.0538 | −0.0156 |
| 0.24 | −0.0977 | −0.0604 | −0.0171 |

Its rise is its mean move away from the gap at ±0.04 Å⁻¹, and a parabola has m/mₑ = 3.81 eV Å² × k² over that rise. These masses are the fitted series' at this one point, and the next section's average over all the warm carriers.

| Along | Rise (meV) | Mass (mₑ) |
| --- | --- | --- |
| [0 1 1] | 4.90 | 1.2 |
| (0.42, 0.40, −0.81) | 2.60 | 2.3 |
| (0.89, −0.37, 0.27) | 1.10 | 5.5 |

The band at the electrons' edge, in eV from that edge, through k = (0.5, 0.5, 0.5):

| Distance (Å⁻¹) | Along [−1 1 0] | Along [2 2 −1] | Along (0.35, 0.12, 0.93) |
| --- | --- | --- | --- |
| −0.24 | 0.0230 | 0.0090 | 0.0054 |
| −0.22 | 0.0210 | 0.0082 | 0.0051 |
| −0.20 | 0.0187 | 0.0072 | 0.0046 |
| −0.18 | 0.0161 | 0.0062 | 0.0041 |
| −0.16 | 0.0135 | 0.0052 | 0.0035 |
| −0.14 | 0.0108 | 0.0041 | 0.0029 |
| −0.12 | 0.0083 | 0.0032 | 0.0023 |
| −0.10 | 0.0059 | 0.0023 | 0.0017 |
| −0.08 | 0.0039 | 0.0015 | 0.0011 |
| −0.06 | 0.0022 | 0.0008 | 0.0006 |
| −0.04 | 0.0010 | 0.0004 | 0.0003 |
| −0.02 | 0.0002 | 0.0001 | 0.0001 |
| 0.00 | 0.0000 | 0.0000 | 0.0000 |
| 0.02 | 0.0002 | 0.0001 | 0.0001 |
| 0.04 | 0.0010 | 0.0004 | 0.0003 |
| 0.06 | 0.0022 | 0.0008 | 0.0006 |
| 0.08 | 0.0039 | 0.0015 | 0.0011 |
| 0.10 | 0.0059 | 0.0023 | 0.0017 |
| 0.12 | 0.0083 | 0.0032 | 0.0023 |
| 0.14 | 0.0108 | 0.0041 | 0.0029 |
| 0.16 | 0.0135 | 0.0052 | 0.0035 |
| 0.18 | 0.0161 | 0.0062 | 0.0041 |
| 0.20 | 0.0187 | 0.0072 | 0.0046 |
| 0.22 | 0.0210 | 0.0082 | 0.0051 |
| 0.24 | 0.0230 | 0.0090 | 0.0054 |

Its rises and masses are found in the same way. A rise that is smaller than the fit's miss gives only a rough mass.

| Along | Rise (meV) | Mass (mₑ) |
| --- | --- | --- |
| [−1 1 0] | 1.00 | 6.1 |
| [2 2 −1] | 0.40 | 15 |
| (0.35, 0.12, 0.93) | 0.30 | 20 |

### Effective masses

The mass that counts for conduction averages over every valley and band that the carriers occupy. With one time τ between collisions, σ = ne²τ/m, so the calculated σ/τ and n give the tensor 1/m without any knowledge of τ.

For holes at 300 K, BoltzTraP2 returned these densities and conductivities, with σ/τ in 10¹⁶ S/(m s):

| Fermi level into the band (eV) | Holes per cm³ | xx | xy | xz | yy | yz | zz |
| --- | --- | --- | --- | --- | --- | --- | --- |
| −0.260 | 1.32×10¹⁶ | 0.0017 | 0.0016 | −0.0003 | 0.0063 | 0.0021 | 0.0047 |
| −0.240 | 2.87×10¹⁶ | 0.0037 | 0.0035 | −0.0006 | 0.0136 | 0.0045 | 0.0101 |
| −0.220 | 6.22×10¹⁶ | 0.0080 | 0.0076 | −0.0013 | 0.0295 | 0.0097 | 0.0219 |
| −0.200 | 1.35×10¹⁷ | 0.0173 | 0.0165 | −0.0029 | 0.0639 | 0.0211 | 0.0474 |
| −0.180 | 2.92×10¹⁷ | 0.0376 | 0.0357 | −0.0062 | 0.1386 | 0.0457 | 0.1027 |
| −0.160 | 6.33×10¹⁷ | 0.0815 | 0.0774 | −0.0134 | 0.3002 | 0.0989 | 0.2225 |
| −0.140 | 1.37×10¹⁸ | 0.1764 | 0.1675 | −0.0291 | 0.6500 | 0.2141 | 0.4819 |
| −0.120 | 2.97×10¹⁸ | 0.3816 | 0.3624 | −0.0629 | 1.4054 | 0.4630 | 1.0420 |
| −0.100 | 6.42×10¹⁸ | 0.8233 | 0.7817 | −0.1355 | 3.0303 | 0.9982 | 2.2470 |
| −0.080 | 1.38×10¹⁹ | 1.7670 | 1.6774 | −0.2899 | 6.4942 | 2.1387 | 4.8169 |
| −0.060 | 2.95×10¹⁹ | 3.7501 | 3.5579 | −0.6116 | 13.7403 | 4.5227 | 10.1982 |
| −0.040 | 6.22×10¹⁹ | 7.7795 | 7.3701 | −1.2547 | 28.3244 | 9.3127 | 21.0514 |

Between those rows, the 1.0×10¹⁷ holes per cm³ of a net doping of 10¹⁷ have this σ/τ, in the same unit:

```
    0.012865     0.012218    -0.002122
    0.012218     0.047414     0.015621
   -0.002122     0.015621     0.035148
```

Dividing by ne²/mₑ = 0.2818, also in that unit, gives 1/m in 1/mₑ:

```
    0.04565     0.04336    -0.00753
    0.04336     0.16826     0.05544
   -0.00753     0.05544     0.12473
```

Its principal masses are 4.7 along [0 1 1], 9.9 along (−0.42, −0.40, 0.81) and over 30 along (0.89, −0.37, 0.27). The conductivity mass of grains side by side is their harmonic mean, 8.86 mₑ. The Fermi level lies 0.208 eV from the edge, inside the gap, where one parabolic band of free electrons would hold 8.12×10¹⁵ per cm³. The density-of-states mass is therefore (1.00×10¹⁷/8.12×10¹⁵)^(2/3) = 5.33 mₑ.

With four different tenths of the k-points left out of the fit, though never the two at the edges, the conductivity mass is 8.858, 8.882, 8.894 and 8.859. Its largest change, 0.035 mₑ, is taken as the error from the sampling.

For electrons at 300 K, BoltzTraP2 returned these densities and conductivities, with σ/τ in 10¹⁶ S/(m s):

| Fermi level into the band (eV) | Electrons per cm³ | xx | xy | xz | yy | yz | zz |
| --- | --- | --- | --- | --- | --- | --- | --- |
| −0.282 | 1.26×10¹⁶ | 0.0005 | −0.0005 | −0.0001 | 0.0010 | 0.0001 | 0.0001 |
| −0.262 | 2.72×10¹⁶ | 0.0011 | −0.0011 | −0.0002 | 0.0022 | 0.0002 | 0.0003 |
| −0.242 | 5.91×10¹⁶ | 0.0023 | −0.0023 | −0.0004 | 0.0048 | 0.0003 | 0.0007 |
| −0.222 | 1.28×10¹⁷ | 0.0049 | −0.0050 | −0.0008 | 0.0104 | 0.0007 | 0.0014 |
| −0.202 | 2.77×10¹⁷ | 0.0107 | −0.0108 | −0.0017 | 0.0226 | 0.0016 | 0.0031 |
| −0.182 | 6.01×10¹⁷ | 0.0232 | −0.0234 | −0.0037 | 0.0489 | 0.0035 | 0.0068 |
| −0.162 | 1.30×10¹⁸ | 0.0502 | −0.0507 | −0.0080 | 0.1059 | 0.0075 | 0.0146 |
| −0.142 | 2.82×10¹⁸ | 0.1086 | −0.1096 | −0.0172 | 0.2290 | 0.0163 | 0.0316 |
| −0.122 | 6.10×10¹⁸ | 0.2342 | −0.2364 | −0.0371 | 0.4941 | 0.0351 | 0.0683 |
| −0.102 | 1.31×10¹⁹ | 0.5025 | −0.5068 | −0.0793 | 1.0603 | 0.0752 | 0.1463 |
| −0.082 | 2.81×10¹⁹ | 1.0656 | −1.0729 | −0.1672 | 2.2493 | 0.1589 | 0.3097 |
| −0.062 | 5.94×10¹⁹ | 2.2055 | −2.2123 | −0.3419 | 4.6593 | 0.3266 | 0.6388 |

Between those rows, the 1.0×10¹⁷ electrons per cm³ of a net doping of 10¹⁷ have this σ/τ, in the same unit:

```
    0.003856    -0.003895    -0.000612
   -0.003895     0.008134     0.000579
   -0.000612     0.000579     0.001125
```

Dividing by ne²/mₑ = 0.2818, also in that unit, gives 1/m in 1/mₑ:

```
    0.01369    -0.01382    -0.00217
   -0.01382     0.02887     0.00205
   -0.00217     0.00205     0.00399
```

Its principal masses are 27 along [−1 1 0], over 30 along [2 2 −1] and over 30 along (0.36, 0.12, 0.93). The conductivity mass of grains side by side is their harmonic mean, 64.5 mₑ, which says only that the band is flat and its carriers are localised. The Fermi level lies 0.229 eV from the edge, inside the gap, where one parabolic band of free electrons would hold 3.61×10¹⁵ per cm³. The density-of-states mass is therefore (1.00×10¹⁷/3.61×10¹⁵)^(2/3) = 9.15 mₑ.

With four different tenths of the k-points left out of the fit, though never the two at the edges, the conductivity mass is 64.80, 65.92, 64.82 and 64.39. Its largest change, 1.5 mₑ, is taken as the error from the sampling. BoltzTraP2's four fits and sums, for both carriers, took 18 s on 4 CPUs (AMD EPYC).

Hotter carriers reach further from the edge, where a band is no longer a parabola and other valleys begin:

| Carriers | T (K) | Lightest | Middle | Heaviest | Conductivity mass | Density-of-states mass |
| --- | --- | --- | --- | --- | --- | --- |
| holes | 300 | 4.71 | 9.87 | over 30 | 8.86 | 5.33 |
| holes | 600 | 8.89 | 17.8 | over 30 | 16.3 | 4.75 |
| holes | 900 | 13.5 | 25.7 | over 30 | 24.1 | 4.05 |
| electrons | 300 | 26.8 | over 30 | over 30 | over 30 | 9.15 |
| electrons | 600 | over 30 | over 30 | over 30 | over 30 | 6.41 |
| electrons | 900 | over 30 | over 30 | over 30 | over 30 | 5.17 |

### The undoped crystal

A band holds carriers as N = 2(m kT/2πħ²)^(3/2) levels at its edge would, with m the density-of-states mass above. Heat then excites nᵢ = √(N_c N_v) exp(−E_g/2kT) of each kind. The gap is 2.472 eV, as these bands have it, and is kept at its value for atoms at rest.

| T (K) | N_c (per cm³) | N_v (per cm³) | E_g/2kT | nᵢ (per cm³) | Fermi level above the valence top (eV) |
| --- | --- | --- | --- | --- | --- |
| 300 | 6.95×10²⁰ | 3.09×10²⁰ | 47.82 | 0.793 | 1.226 |
| 600 | 1.15×10²¹ | 7.35×10²⁰ | 23.91 | 3.81×10¹⁰ | 1.225 |
| 900 | 1.53×10²¹ | 1.06×10²¹ | 15.94 | 1.53×10¹⁴ | 1.222 |

### Limits

A mass's error bar is its largest change when a tenth of the k-points is left out of the fit. That covers the sampling alone, and not the functional or the model. Any open shell's filling is the one in which the run settled, and wasn't compared with others. No Boltzmann mobility is given. Moments that heat has disordered would scatter the carriers and change their bands, which this calculation leaves out. Whether the crystal can be doped is a question for its defects.

## Thermoelectric transport in Ga3CoCl6 (S8)

The bands are VASP's, in r²SCAN, with a Hubbard U where the polymorph has one.

The values are those of state S8, which stands for the polymorph. The bands, and any rates of scattering, are those of the calculation of the carriers.

### From the bands alone

The Seebeck coefficient S is the mean entropy that a carrier takes with it, over its charge. It depends on how the time between collisions changes with energy, and not on its size, so with few carriers, all of one kind, the bands nearly settle it. Rigid bands are filled to each doping. Two simple models show how much it hangs on the scattering: one time for all carriers, and a rate in proportion to the density of states, as sound waves give. σ/τ is the conductivity for each second of that one time. A mean S is tr(σS)/tr σ, in which each direction counts by its conductivity, so off-diagonal terms can put it outside the three entries shown. The second model's rate can turn the sign of S, which is that model's doing and no prediction. Where heat excites about as many carriers as the doping gives, electrons and holes cancel in S, which then hangs on the gap and on the ratio of their times.

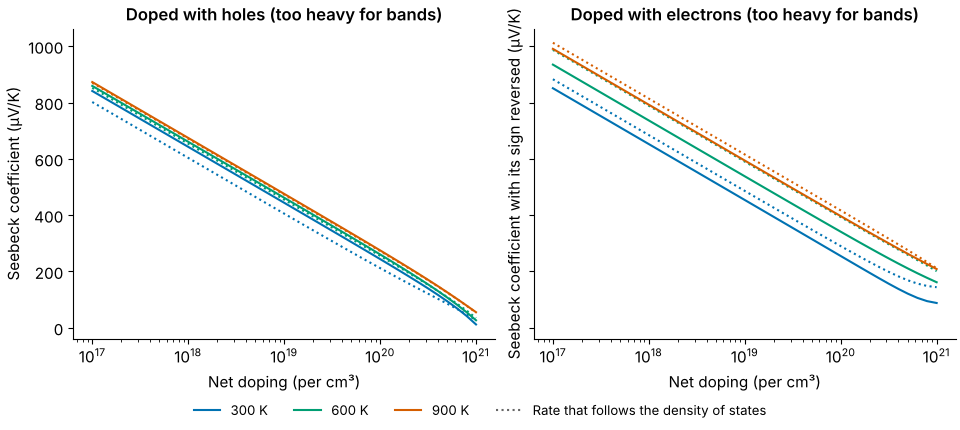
The Seebeck coefficient of Ga3CoCl6 (S8) from its bands alone, for grains side by side. Solid lines give every carrier the same time between collisions, and dotted ones a rate of scattering in proportion to the density of states. Where the carriers are too heavy for bands, the values are only formal.

With holes, which are too heavy for band transport, so that these are formal values, BoltzTraP2's sums give the following, with S in μV/K:

| T (K) | Net doping per cm³ | Fermi level into the band (eV) | S xx | S yy | S zz | Mean S | Mean S in the second model | σ/τ (S/(m s)) |
| --- | --- | --- | --- | --- | --- | --- | --- | --- |
| 300 | 10¹⁷ | −0.208 | +857 | +835 | +843 | +841 | +802 | 3.18×10¹⁴ |
| 300 | 3×10¹⁷ | −0.179 | +762 | +741 | +748 | +746 | +707 | 9.54×10¹⁴ |
| 300 | 10¹⁸ | −0.148 | +658 | +637 | +645 | +643 | +603 | 3.18×10¹⁵ |
| 300 | 3×10¹⁸ | −0.120 | +563 | +542 | +550 | +548 | +509 | 9.53×10¹⁵ |
| 300 | 10¹⁹ | −0.088 | +460 | +439 | +446 | +444 | +406 | 3.16×10¹⁶ |
| 300 | 3×10¹⁹ | −0.060 | +365 | +344 | +351 | +349 | +312 | 9.37×10¹⁶ |
| 300 | 10²⁰ | −0.027 | +260 | +239 | +246 | +244 | +212 | 2.99×10¹⁷ |
| 300 | 3×10²⁰ | +0.006 | +161 | +141 | +147 | +145 | +125 | 7.96×10¹⁷ |
| 300 | 10²¹ | +0.057 | +30 | +9 | +13 | +12 | +27 | 1.62×10¹⁸ |
| 600 | 10¹⁷ | −0.460 | +878 | +857 | +858 | +859 | +852 | 1.73×10¹⁴ |
| 600 | 3×10¹⁷ | −0.403 | +784 | +763 | +764 | +764 | +757 | 5.18×10¹⁴ |
| 600 | 10¹⁸ | −0.341 | +680 | +659 | +660 | +661 | +654 | 1.73×10¹⁵ |
| 600 | 3×10¹⁸ | −0.284 | +585 | +564 | +565 | +566 | +559 | 5.18×10¹⁵ |
| 600 | 10¹⁹ | −0.222 | +481 | +460 | +461 | +462 | +455 | 1.72×10¹⁶ |
| 600 | 3×10¹⁹ | −0.164 | +386 | +365 | +366 | +367 | +360 | 5.11×10¹⁶ |
| 600 | 10²⁰ | −0.100 | +281 | +259 | +260 | +261 | +256 | 1.65×10¹⁷ |
| 600 | 3×10²⁰ | −0.037 | +182 | +158 | +158 | +159 | +158 | 4.45×10¹⁷ |
| 600 | 10²¹ | +0.054 | +63 | +25 | +22 | +27 | +35 | 9.41×10¹⁷ |
| 900 | 10¹⁷ | −0.719 | +904 | +871 | +868 | +873 | +870 | 1.17×10¹⁴ |
| 900 | 3×10¹⁷ | −0.634 | +809 | +776 | +774 | +778 | +775 | 3.51×10¹⁴ |
| 900 | 10¹⁸ | −0.540 | +705 | +673 | +670 | +674 | +671 | 1.17×10¹⁵ |
| 900 | 3×10¹⁸ | −0.455 | +610 | +578 | +575 | +580 | +577 | 3.51×10¹⁵ |
| 900 | 10¹⁹ | −0.362 | +507 | +474 | +471 | +476 | +473 | 1.17×10¹⁶ |
| 900 | 3×10¹⁹ | −0.276 | +412 | +379 | +376 | +380 | +378 | 3.46×10¹⁶ |
| 900 | 10²⁰ | −0.180 | +307 | +273 | +270 | +275 | +273 | 1.12×10¹⁷ |
| 900 | 3×10²⁰ | −0.086 | +211 | +173 | +170 | +175 | +174 | 3.06×10¹⁷ |
| 900 | 10²¹ | +0.040 | +105 | +48 | +43 | +55 | +54 | 6.96×10¹⁷ |

With four different tenths of the k-points left out of the fit, the mean S at 300 K and 10¹⁹ holes per cm³ is +444.0, +443.5, +444.0 and +444.0.

With electrons, which are too heavy for band transport, so that these are formal values, BoltzTraP2's sums give the following, with S in μV/K:

| T (K) | Net doping per cm³ | Fermi level into the band (eV) | S xx | S yy | S zz | Mean S | Mean S in the second model | σ/τ (S/(m s)) |
| --- | --- | --- | --- | --- | --- | --- | --- | --- |
| 300 | 10¹⁷ | −0.229 | −875 | −871 | −849 | −851 | −883 | 4.37×10¹³ |
| 300 | 3×10¹⁷ | −0.200 | −780 | −777 | −754 | −756 | −788 | 1.31×10¹⁴ |
| 300 | 10¹⁸ | −0.169 | −676 | −673 | −650 | −652 | −684 | 4.37×10¹⁴ |
| 300 | 3×10¹⁸ | −0.141 | −582 | −578 | −555 | −558 | −590 | 1.31×10¹⁵ |
| 300 | 10¹⁹ | −0.109 | −478 | −475 | −452 | −454 | −486 | 4.34×10¹⁵ |
| 300 | 3×10¹⁹ | −0.081 | −384 | −380 | −357 | −359 | −392 | 1.29×10¹⁶ |
| 300 | 10²⁰ | −0.048 | −280 | −277 | −254 | −255 | −290 | 4.10×10¹⁶ |
| 300 | 3×10²⁰ | −0.015 | −190 | −185 | −162 | −161 | −203 | 1.08×10¹⁷ |
| 300 | 10²¹ | +0.037 | −124 | −109 | −108 | −88 | −144 | 2.45×10¹⁷ |
| 600 | 10¹⁷ | −0.483 | −969 | −941 | −985 | −935 | −987 | 3.10×10¹³ |
| 600 | 3×10¹⁷ | −0.427 | −874 | −846 | −891 | −840 | −892 | 9.30×10¹³ |
| 600 | 10¹⁸ | −0.364 | −771 | −742 | −787 | −736 | −788 | 3.10×10¹⁴ |
| 600 | 3×10¹⁸ | −0.308 | −676 | −648 | −692 | −642 | −694 | 9.29×10¹⁴ |
| 600 | 10¹⁹ | −0.245 | −572 | −544 | −589 | −538 | −590 | 3.09×10¹⁵ |
| 600 | 3×10¹⁹ | −0.188 | −478 | −449 | −495 | −444 | −496 | 9.24×10¹⁵ |
| 600 | 10²⁰ | −0.124 | −375 | −346 | −394 | −341 | −393 | 3.04×10¹⁶ |
| 600 | 3×10²⁰ | −0.061 | −283 | −252 | −308 | −250 | −301 | 8.78×10¹⁶ |
| 600 | 10²¹ | +0.025 | −186 | −151 | −231 | −162 | −201 | 2.73×10¹⁷ |
| 900 | 10¹⁷ | −0.747 | −1012 | −978 | −1061 | −991 | −1012 | 3.07×10¹³ |
| 900 | 3×10¹⁷ | −0.662 | −917 | −884 | −967 | −896 | −918 | 9.21×10¹³ |
| 900 | 10¹⁸ | −0.569 | −814 | −780 | −863 | −792 | −814 | 3.07×10¹⁴ |
| 900 | 3×10¹⁸ | −0.484 | −719 | −685 | −768 | −698 | −719 | 9.21×10¹⁴ |
| 900 | 10¹⁹ | −0.390 | −615 | −581 | −665 | −594 | −615 | 3.07×10¹⁵ |
| 900 | 3×10¹⁹ | −0.304 | −521 | −487 | −570 | −499 | −521 | 9.20×10¹⁵ |
| 900 | 10²⁰ | −0.209 | −417 | −383 | −467 | −397 | −417 | 3.06×10¹⁶ |
| 900 | 3×10²⁰ | −0.117 | −323 | −289 | −375 | −304 | −321 | 9.12×10¹⁶ |
| 900 | 10²¹ | +0.002 | −221 | −188 | −276 | −209 | −211 | 3.07×10¹⁷ |

With four different tenths of the k-points left out of the fit, the mean S at 300 K and 10¹⁹ electrons per cm³ is −453.5, −453.9, −453.6 and −453.9.

### Limits

The error bar on a Seebeck coefficient from the bands alone is its largest change when a tenth of the k-points is left out of the fit. That covers the sampling alone, and not the functional or the model. U − J is 2.4 eV on Co d, as fixed by matching HSE06's moment in this compound. The moments were started parallel, which needn't be the lowest order, and the cell ended with 6.0 μB. That state is kept at every temperature. That parts the two spins' edges by 6 meV for holes and 223 meV for electrons. Once heat disorders the moments both spins would count alike, which can double a band's effective density of states and add up to (k/e) ln 2 to the size of its Seebeck coefficient. Any open shell's filling is the one in which the run settled, and wasn't compared with others. No power factor is given. Moments that heat has disordered would scatter the carriers and change their bands, which this calculation leaves out. The holes are so heavy that they may hop, and the Seebeck coefficient of a band then doesn't apply. The electrons are so heavy that they may hop, and the Seebeck coefficient of a band then doesn't apply. The bands are taken as rigid, and as they are at 0 K. Whether the crystal can be doped so far, or survives these temperatures, isn't decided here.
